# Simulated properties of YMnCNO3, polymorph S17 (part 3 of 3)

The nominal charges in YMnCNO3 are Y +3, Mn +2, C +4, N -3 and O -2. A structure search gave the polymorphs and their orderings their names. “The learned potential” is the interatomic potential of that search. PET-MAD and PET-OMat are open learned potentials, and are named wherever they're used. These logs supplement a report on the compound, whose other calculations supply the inputs that aren't derived here.

S17, an ordered state, as relaxed in r²SCAN+rVV10 with no U, in fractional coordinates:
P1; a 3.582, b 6.882, c 14.588, α 77.6, β 88.3, γ 75.4
Y 0.086 0.970 0.584
Y 0.216 0.705 0.925
Y 0.553 0.988 0.065
Y 0.727 0.766 0.409
Mn 0.863 0.273 0.884
Mn 0.396 0.427 0.552
Mn 0.268 0.267 0.386
Mn 0.815 0.409 0.086
C 0.433 0.197 0.732
C 0.849 0.718 0.751
C 0.045 0.074 0.241
C 0.462 0.601 0.246
N 0.468 0.163 0.652
N 0.400 0.227 0.811
N 0.988 0.103 0.157
N 0.103 0.042 0.326
O 0.743 0.708 0.671
O 0.767 0.604 0.830
O 0.051 0.843 0.760
O 0.059 0.001 0.974
O 0.237 0.724 0.502
O 0.409 0.355 0.996
O 0.621 0.749 0.217
O 0.427 0.472 0.198
O 0.341 0.575 0.333
O 0.573 0.035 0.486
O 0.714 0.695 0.013
O 0.914 0.400 0.479
Y has 7 or 8 N/O at 2.19–2.67 Å (uncounted ones from 2.73); Mn has 4 or 5 N/O at 1.96–2.32 Å; C has 2 or 3 N/O at 1.21–1.32 Å.
By those neighbours, the Y polyhedra share corners, edges and faces with one another and form sheets; the Mn polyhedra share corners with one another and form chains; no two C share an anion. All the bonds between cations and anions together form a three-dimensional network.

A calculation below may use another cell or other axes, or relax the structure again.

## Dopants and hydrogen in polymorph S17 of YMnCNO₃

### The set-up

A dopant is useful if it takes a site as an ion of another charge, and leaves its spare electron or hole in a band. For each of the crystal's ions, the ion of one charge more or less that is nearest to it in tabulated radius, from a list of common dopants, was tried where one was near enough. Hydrogen, which gets into most crystals, was put between the sites.

The supercell of 84 atoms, the settings of VASP's r²SCAN+rVV10+U, the formation energy and the crystal's chemical potentials are those of the native point defects. There the perfect cell's energy was −1015.7080 eV, and the band edges gave E_v = 3.779 eV and a gap of 2.87 eV.

### The dopants' chemical potentials

Each dopant is as rich as it can be without forming its pure element, or one of a few of its binaries with the crystal's elements. Unlike the crystal's own competing phases, these keep their calculated energies. Its other compounds weren't calculated, and any that form first would raise its formation energy, so these values favour dissolving it. The transition levels don't depend on that. A substitute was tried ionised and neutral, and with one more carrier if the neutral one kept its first, since two carriers together can be cheaper than one.

VASP's last line for each pure dopant is this, with the cell that it's for.

```
In1     1 F= -.22216756E+02 E0= -.22215514E+02  d E =-.248392E-02
Cd2     1 F= -.39438721E+02 E0= -.39436471E+02  d E =-.450003E-02
Cu1     1 F= -.10534653E+02 E0= -.10533900E+02  d E =-.150735E-02
F4      1 F= -.11426469E+02 E0= -.11426469E+02  d E =-.148604E-58
Zr2     1 F= -.45071006E+02 E0= -.45065775E+02  d E =-.104626E-01
H2      1 F= -.68199768E+01 E0= -.68199768E+01  d E =-.303716E-40
```

So for each atom they have −22.2155 eV for In, −19.7182 eV for Cd, −10.5339 eV for Cu, −2.8566 eV for F, −22.5329 eV for Zr and −3.4100 eV for H.

For the binaries it printed these.

```
In2N2       1 F= -.62923246E+02 E0= -.62923244E+02  d E =-.312900E-05
In4O6       1 F= -.14219530E+03 E0= -.14219530E+03  d E =-.277905E-33
Cd1O1       1 F= -.28055230E+02 E0= -.28055229E+02  d E =-.118809E-05
O2Cu4       1 F= -.56559491E+02 E0= -.56559491E+02  d E =-.189100E-21
Cu8O6       1 F= -.12789606E+03 E0= -.12789177E+03  d E =-.859189E-02  mag=     3.8830
Cu2O2       1 F= -.35637495E+02 E0= -.35635676E+02  d E =-.363773E-02  mag=     1.8505
F12Y4       1 F= -.18673643E+03 E0= -.18673643E+03  d E =-.747830E-50
Mn2F4       1 F= -.56997276E+02 E0= -.56997276E+02  d E =-.197123E-83  mag=    10.0000
Mn2F6       1 F= -.67063195E+02 E0= -.67063195E+02  d E =-.853474E-52  mag=     8.0000
C2F8        1 F= -.61669788E+02 E0= -.61669788E+02  d E =-.191609E-47
Zr12N16     1 F= -.46676631E+03 E0= -.46676631E+03  d E =-.127989E-52
Zr1N1       1 F= -.35569822E+02 E0= -.35568320E+02  d E =-.300425E-02
O8Zr4       1 F= -.18201697E+03 E0= -.18201697E+03  d E =-.101539E-54
Zr6O2       1 F= -.15929884E+03 E0= -.15929232E+03  d E =-.130520E-01
Y6H18       1 F= -.19957870E+03 E0= -.19957842E+03  d E =-.548881E-03
Y1H2        1 F= -.29368180E+02 E0= -.29365876E+02  d E =-.460818E-02
Mn1H2       1 F= -.20277767E+02 E0= -.20277677E+02  d E =-.180571E-03  mag=     3.5158
H4C1        1 F= -.24767849E+02 E0= -.24767849E+02  d E =-.156417E-31
H12N4       1 F= -.82471765E+02 E0= -.82471765E+02  d E =-.124775E-30
H8O4        1 F= -.62948290E+02 E0= -.62948290E+02  d E =-.252771E-42
```

A binary D_m X_n with a formation energy ΔH from the pure elements allows at most Δμ(D) = (ΔH − n Δμ(X))/m.

| Binary | ΔH (eV for its formula) | Most Δμ of the dopant, fixed by the rival phases (eV) |
|---|---|---|
| InN | −0.33 | −0.40 |
| In₂O₃ | −9.64 | −0.78 |
| CdO | −2.66 | 0.03 |
| Cu₂O | −1.54 | 0.58 |
| Cu₄O₃ | −4.78 | 0.82 |
| CuO | −1.61 | 1.08 |
| YF₃ | −18.07 | −4.10 |
| MnF₂ | −9.87 | −3.85 |
| MnF₃ | −12.04 | −3.29 |
| CF₄ | −9.54 | −2.40 |
| Zr₃N₄ | −13.42 | −4.57 |
| ZrN | −4.12 | −4.19 |
| ZrO₂ | −11.62 | −6.23 |
| Zr₃O | −6.37 | −1.23 |
| YH₃ | −2.99 | 0.93 |
| YH₂ | −2.50 | 1.64 |
| MnH₂ | −0.54 | 0.81 |
| H₄C | −1.26 | −0.33 |
| H₃N | −1.47 | −0.51 |
| H₂O | −3.24 | −0.27 |

The lowest limit counts, and the pure element's is 0.

| Dopant | Δμ, fixed by the rival phases (eV) |
|---|---|
| In | −0.78, by In₂O₃ |
| Cd | 0.00, by Cd |
| Cu | 0.00, by Cu |
| F | −4.10, by YF₃ |
| Zr | −6.23, by ZrO₂ |
| H | −0.51, by H₃N |

### Choosing each dopant's site

Each was first relaxed on every distinct site, neutral, in the potential PET-MAD, which returned these energies in eV. A star marks a relaxation that hadn't ended. An element's distinct sites are numbered, and so are the voids between the atoms, the widest first.

| Dopant | Sites |
|---|---|
| In-on-Mn substitute | Mn1 −743.223; Mn2 −741.667*; Mn3 −742.019*; Mn4 −742.533 |
| Cd-on-Y substitute | Y1 −738.813; Y2 −740.137; Y3 −740.084*; Y4 −739.128 |
| Cu-on-Mn substitute | Mn1 −744.848*; Mn2 −743.529; Mn3 −743.205*; Mn4 −745.434 |
| F-on-O substitute | O1 −743.351*; O2 −744.045; O3 −744.288*; O4 −745.022*; O5 −745.361; O6 −746.123; O7 −745.397; O8 −745.764; O9 −746.127; O10 −744.980; O11 −746.183*; O12 −747.060 |
| Zr-on-Y substitute | Y1 −749.590; Y2 −750.948*; Y3 −750.145; Y4 −750.005 |
| H interstitial | void 1 −753.640; void 2 −752.344*; void 3 −752.587*; void 4 −751.785; void 5 −752.039*; void 6 −751.997*; void 7 −752.212*; void 8 −753.330* |

Together these 36 relaxations took 3 min of wall time on 60 CPU cores.

### The dopants, one by one

Each cell's orbitals, correction and error bar are found as for the native defects.

#### The In-on-Mn substitute, on site Mn1

##### Charge +1

VASP printed this energy after each step of the relaxation, in eV, and then these last iterations.

```
   1 F= -.10270028E+04 E0= -.10270028E+04  d E =-.128923E-55  mag=    -5.0000
   1 F= -.10256585E+04 E0= -.10256585E+04  d E =-.102566E+04  mag=    -5.0002
   2 F= -.10273413E+04 E0= -.10273413E+04  d E =-.102734E+04  mag=    -5.0004
   3 F= -.10270759E+04 E0= -.10270759E+04  d E =-.102708E+04  mag=    -5.0000
   4 F= -.10274415E+04 E0= -.10274415E+04  d E =-.102744E+04  mag=    -5.0002
   5 F= -.10273398E+04 E0= -.10273398E+04  d E =-.102734E+04  mag=    -5.0000
   6 F= -.10274714E+04 E0= -.10274714E+04  d E =-.102747E+04  mag=    -5.0000
   7 F= -.10274531E+04 E0= -.10274531E+04  d E =-.102745E+04  mag=    -5.0001
   8 F= -.10274752E+04 E0= -.10274752E+04  d E =-.102748E+04  mag=    -5.0000
   9 F= -.10274456E+04 E0= -.10274456E+04  d E =-.102745E+04  mag=    -5.0001
  10 F= -.10274961E+04 E0= -.10274961E+04  d E =-.102750E+04  mag=    -5.0001
  11 F= -.10274749E+04 E0= -.10274749E+04  d E =-.102747E+04  mag=    -5.0000
  12 F= -.10274982E+04 E0= -.10274982E+04  d E =-.102750E+04  mag=    -4.9999
  13 F= -.10274962E+04 E0= -.10274962E+04  d E =-.102750E+04  mag=    -5.0000
  14 F= -.10275022E+04 E0= -.10275022E+04  d E =-.102750E+04  mag=    -5.0000
  15 F= -.10274982E+04 E0= -.10274982E+04  d E =-.102750E+04  mag=    -5.0000
  16 F= -.10275065E+04 E0= -.10275065E+04  d E =-.102751E+04  mag=    -5.0000
  17 F= -.10275020E+04 E0= -.10275020E+04  d E =-.102750E+04  mag=    -4.9999
  18 F= -.10275080E+04 E0= -.10275080E+04  d E =-.102751E+04  mag=    -5.0000
  19 F= -.10275021E+04 E0= -.10275021E+04  d E =-.102750E+04  mag=    -5.0000
  20 F= -.10275119E+04 E0= -.10275119E+04  d E =-.102751E+04  mag=    -5.0000
  21 F= -.10275051E+04 E0= -.10275051E+04  d E =-.102751E+04  mag=    -5.0000
  22 F= -.10275138E+04 E0= -.10275138E+04  d E =-.102751E+04  mag=    -5.0000
  23 F= -.10275046E+04 E0= -.10275046E+04  d E =-.102750E+04  mag=    -5.0000
  24 F= -.10275150E+04 E0= -.10275150E+04  d E =-.102752E+04  mag=    -5.0000
  25 F= -.10275069E+04 E0= -.10275069E+04  d E =-.102751E+04  mag=    -5.0000
  26 F= -.10275157E+04 E0= -.10275157E+04  d E =-.102752E+04  mag=    -5.0000
  27 F= -.10275104E+04 E0= -.10275104E+04  d E =-.102751E+04  mag=    -5.0000
   1 F= -.10275104E+04 E0= -.10275104E+04  d E =-.210315E-20  mag=    -5.0000

       N       E                     dE             d eps       ncg     rms          rms(c)
DAV:   1    -0.102751044947E+04   -0.10275E+04   -0.12706E-03  1328   0.182E-01    0.435E-02
DAV:   2    -0.102751047243E+04   -0.22962E-04   -0.64363E-04  1056   0.559E-02    0.511E-02
DAV:   3    -0.102751046438E+04    0.80499E-05   -0.45038E-05   736   0.196E-02    0.449E-02
DAV:   4    -0.102751042031E+04    0.44071E-04   -0.44508E-05   712   0.264E-02
   1 F= -.10275104E+04 E0= -.10275104E+04  d E =-.210315E-20  mag=    -5.0000

  free  energy   TOTEN  =     -1027.51042031 eV
  energy  without entropy=    -1027.51042031  energy(sigma->0) =    -1027.51042031
```

At this charge every ion could keep its nominal one. It started from the perfect crystal's positions, slightly shaken. In 29 steps F fell by 0.51 eV, E0 ended at −1027.5104 eV, and the largest force ended at 0.139 eV/Å. The cell's moment is −5.00 μB, against 0.00 without the defect. The relaxation and the second sampling of k took 61 min of wall time on 16 CPU cores.

Its atoms are C 1 to 12, N 13 to 24, O 25 to 60, Mn 61 to 71, Y 72 to 83 and In 84. These are the relaxed atoms nearest to the defect, and any others that moved far, with the moments that VASP found in their spheres.

| Atom | From the defect (Å) | Offset x, y, z (Å) | Moved (Å) | Moment (μB) |
|---|---|---|---|---|
| In84 (the defect's) | 0.00 | 0.00 0.00 0.00 | 0.21 | −0.01 |
| O28 | 2.08 | 0.13 −1.69 1.21 | 0.09 | 0.00 |
| N14 | 2.16 | 1.72 −0.63 −1.15 | 0.09 | −0.01 |
| O54 | 2.19 | −1.46 0.81 1.42 | 0.20 | −0.05 |
| N22 | 2.21 | −1.80 −0.62 −1.12 | 0.16 | −0.01 |
| O50 | 2.21 | 0.06 2.02 −0.89 | 0.11 | 0.00 |
| O30 | 2.43 | 1.82 0.81 1.39 | 0.15 | −0.05 |
| C1 | 3.04 | 1.68 −1.09 −2.29 | 0.03 | 0.00 |
| C9 | 3.08 | −1.80 −1.09 −2.25 | 0.13 | −0.01 |
| Mn71 | 3.21 | 0.11 1.52 2.83 | 0.16 | −4.55 |
| C10 | 3.26 | 0.53 2.47 −2.06 | 0.09 | 0.00 |
| Y74 | 3.35 | −1.69 −1.45 2.50 | 0.05 | 0.00 |
| Y81 | 3.46 | −1.70 2.97 0.47 | 0.06 | 0.00 |
| Y78 | 3.49 | 1.90 −1.50 2.52 | 0.09 | 0.00 |

VASP's levels round the last filled one were these, in eV.

```
 spin component 1
 k-point     1 :       0.2300    0.2280   -0.4580
  band No.  band energies     occupation
    298       2.8788      1.00000
    299       3.1455      1.00000
    300       3.2102      1.00000
    301       3.2873      1.00000
    302       3.3340      1.00000
    303       3.4111      1.00000
    304       6.7996      0.00000
    305       7.2173      0.00000
    306       7.3171      0.00000
    307       7.3764      0.00000
    308       7.4318      0.00000
    309       7.4711      0.00000
 spin component 2
 k-point     1 :       0.2300    0.2280   -0.4580
  band No.  band energies     occupation
    303       3.4239      1.00000
    304       3.5595      1.00000
    305       3.6727      1.00000
    306       3.8724      1.00000
    307       3.9058      1.00000
    308       3.9471      1.00000
    309       6.8112      0.00000
    310       7.1820      0.00000
    311       7.3273      0.00000
    312       7.3794      0.00000
    313       7.4488      0.00000
    314       7.5194      0.00000
```

The mean potential at the atoms differs from the perfect cell's so that −0.093 eV is added to each, and the perfect cell's highest filled level, 3.719 eV, is taken away. The shares are from VASP's projections on the atoms.

| Spin | Band | Level (eV) | Filling | Atoms spanned | Largest shares |
|---|---|---|---|---|---|
| up | 303 | −0.40 | 1.00 | 4.5 | Mn61 44%, O40 8%, Mn65 8% |
| up | 304 | 2.99 | 0.00 | 8.4 | In84 32%, C10 5%, C1 5% |
| down | 308 | 0.13 | 1.00 | 3.2 | Mn66 54%, O36 10%, O41 9% |
| down | 309 | 3.00 | 0.00 | 9.2 | In84 30%, C1 4%, Mn61 4% |

VASP's potentials at the atoms were these, in eV.

```
       1 -54.7469       2 -56.6811       3 -54.8009       4 -56.4767       5 -54.4132
       6 -56.7437       7 -54.8667       8 -56.5411       9 -54.6325      10 -56.8305
      11 -54.8959      12 -56.4630      13 -67.5417      14 -67.7377      15 -67.6998
      16 -67.6265      17 -67.2783      18 -67.3318      19 -67.7351      20 -67.6809
      21 -67.4525      22 -67.5836      23 -67.6103      24 -67.6959      25 -75.8512
      26 -76.4539      27 -76.1048      28 -74.6131      29 -74.0280      30 -74.3103
      31 -75.7725      32 -75.8211      33 -76.0865      34 -73.8017      35 -74.5013
      36 -73.9576      37 -75.9088      38 -76.5189      39 -75.9796      40 -74.3901
      41 -74.0567      42 -74.1975      43 -75.8619      44 -75.8792      45 -76.1803
      46 -73.7838      47 -74.5754      48 -73.9614      49 -75.9708      50 -76.7151
      51 -76.0348      52 -74.3825      53 -74.0363      54 -74.2398      55 -75.7659
      56 -75.7862      57 -76.1361      58 -73.8204      59 -74.4301      60 -73.9697
      61 -75.0295      62 -74.7236      63 -75.0758      64 -75.1467      65 -75.0684
      66 -74.6566      67 -75.0995      68 -75.1779      69 -74.6973      70 -75.1238
      71 -74.8594      72 -39.6737      73 -39.7850      74 -39.6485      75 -39.7768
      76 -39.6716      77 -39.7508      78 -39.6381      79 -39.7801      80 -39.6754
      81 -39.7671      82 -39.5728      83 -39.7761      84-102.3320
```

The point-charge model gives +0.130 eV for the images. Beyond 4.26 Å the 55 far atoms' potentials differ from the model's by −0.077 V, with a scatter of 0.057 V. So E_corr = 0.130 − (+1)(−0.077) = +0.207 eV.

E_defect − E_perfect = −1027.5104 − (−1015.7080) = −11.802 eV.

With the second sampling of k the same atoms gave this.

```
   1 F= -.10275475E+04 E0= -.10275475E+04  d E =-.157692E-21  mag=    -5.0000
```

There the difference is −1027.5475 − (−1015.7473) = −11.800 eV. The error bar is √(0.002² + 0.057² + 0.011²), which is rounded to 0.06 eV.

Against the pure elements, with E_F = 0, E_f = −11.802 + (0.207) + (−12.920) − (−22.216) + (+1)(3.779) = 1.48 ± 0.06 eV. It becomes 1.48 + (−2.17) − (−0.78) = 0.09 eV when fixed by the rival phases.

##### Charge 0

VASP printed this energy after each step of the relaxation, in eV, and then these last iterations.

```
   1 F= -.10180799E+04 E0= -.10180761E+04  d E =-.765371E-02  mag=    -5.5448
   1 F= -.10198498E+04 E0= -.10198465E+04  d E =-.101985E+04  mag=    -4.3247
   2 F= -.10208343E+04 E0= -.10208343E+04  d E =-.102083E+04  mag=    -3.9833
   3 F= -.10202520E+04 E0= -.10202520E+04  d E =-.102025E+04  mag=    -3.9869
   4 F= -.10211903E+04 E0= -.10211903E+04  d E =-.102119E+04  mag=    -3.9998
   5 F= -.10207984E+04 E0= -.10207984E+04  d E =-.102080E+04  mag=    -3.9998
   6 F= -.10213730E+04 E0= -.10213730E+04  d E =-.102137E+04  mag=    -3.9990
   7 F= -.10211570E+04 E0= -.10211570E+04  d E =-.102116E+04  mag=    -4.0000
   8 F= -.10214589E+04 E0= -.10214589E+04  d E =-.102146E+04  mag=    -4.0001
   9 F= -.10214187E+04 E0= -.10214187E+04  d E =-.102142E+04  mag=    -3.9995
  10 F= -.10215093E+04 E0= -.10215093E+04  d E =-.102151E+04  mag=    -4.0005
  11 F= -.10213797E+04 E0= -.10213797E+04  d E =-.102138E+04  mag=    -4.0003
  12 F= -.10215011E+04 E0= -.10215011E+04  d E =-.102150E+04  mag=    -4.0001
  13 F= -.10214853E+04 E0= -.10214853E+04  d E =-.102149E+04  mag=    -3.9994
  14 F= -.10214402E+04 E0= -.10214402E+04  d E =-.102144E+04  mag=    -3.9997
  15 F= -.10215259E+04 E0= -.10215259E+04  d E =-.102153E+04  mag=    -4.0005
  16 F= -.10214736E+04 E0= -.10214736E+04  d E =-.102147E+04  mag=    -3.9995
  17 F= -.10215373E+04 E0= -.10215373E+04  d E =-.102154E+04  mag=    -3.9999
  18 F= -.10215309E+04 E0= -.10215309E+04  d E =-.102153E+04  mag=    -4.0001
  19 F= -.10215150E+04 E0= -.10215150E+04  d E =-.102151E+04  mag=    -3.9999
  20 F= -.10215264E+04 E0= -.10215264E+04  d E =-.102153E+04  mag=    -3.9998
  21 F= -.10214825E+04 E0= -.10214825E+04  d E =-.102148E+04  mag=    -4.0004
  22 F= -.10215456E+04 E0= -.10215456E+04  d E =-.102155E+04  mag=    -4.0001
  23 F= -.10215061E+04 E0= -.10215061E+04  d E =-.102151E+04  mag=    -4.0002
  24 F= -.10215484E+04 E0= -.10215484E+04  d E =-.102155E+04  mag=    -4.0000
  25 F= -.10215308E+04 E0= -.10215308E+04  d E =-.102153E+04  mag=    -3.9996
  26 F= -.10215424E+04 E0= -.10215424E+04  d E =-.102154E+04  mag=    -4.0000
  27 F= -.10215082E+04 E0= -.10215082E+04  d E =-.102151E+04  mag=    -4.0003
  28 F= -.10215477E+04 E0= -.10215477E+04  d E =-.102155E+04  mag=    -4.0001
  29 F= -.10215209E+04 E0= -.10215209E+04  d E =-.102152E+04  mag=    -4.0002
   1 F= -.10215478E+04 E0= -.10215478E+04  d E =-.283553E-53  mag=    -4.0000

       N       E                     dE             d eps       ncg     rms          rms(c)
...
DAV:   9    -0.102154744571E+04    0.19819E-02   -0.36247E-02  1672   0.528E-01    0.284E-01
DAV:  10    -0.102154843488E+04   -0.98917E-03   -0.12233E-02  1448   0.240E-01    0.285E-01
DAV:  11    -0.102154820517E+04    0.22971E-03   -0.15086E-03  1440   0.101E-01    0.238E-01
DAV:  12    -0.102154785463E+04    0.35054E-03   -0.12015E-03  1248   0.105E-01    0.129E-01
DAV:  13    -0.102154783210E+04    0.22525E-04   -0.19890E-03  1256   0.121E-01    0.938E-02
DAV:  14    -0.102154779530E+04    0.36804E-04   -0.62015E-04   992   0.732E-02
   1 F= -.10215478E+04 E0= -.10215478E+04  d E =-.283553E-53  mag=    -4.0000

  free  energy   TOTEN  =     -1021.54779530 eV
  energy  without entropy=    -1021.54779530  energy(sigma->0) =    -1021.54779530
```

It has 1 electron more than the nominal charges would give. It started from PET-MAD's structure, with the bonds round one or two ions bent to hold the extra charge, slightly shaken. In 31 steps F fell by 3.47 eV, E0 ended at −1021.5478 eV, and the largest force ended at 0.262 eV/Å. The cell's moment is −4.00 μB, against 0.00 without the defect. The relaxation and the second sampling of k took 74 min of wall time on 16 CPU cores.

Its atoms are C 1 to 12, N 13 to 24, O 25 to 60, Mn 61 to 71, Y 72 to 83 and In 84. These are the relaxed atoms nearest to the defect, and any others that moved far, with the moments that VASP found in their spheres.

| Atom | From the defect (Å) | Offset x, y, z (Å) | Moved (Å) | Moment (μB) |
|---|---|---|---|---|
| In84 (the defect's) | 0.00 | 0.00 0.00 0.00 | 0.17 | 0.31 |
| O28 | 2.11 | 0.08 −1.69 1.26 | 0.07 | 0.02 |
| N14 | 2.22 | 1.80 −0.72 −1.09 | 0.15 | 0.01 |
| N22 | 2.24 | −1.85 −0.66 −1.08 | 0.08 | 0.01 |
| O50 | 2.50 | 0.02 2.30 −0.97 | 0.41 | 0.04 |
| O54 | 2.64 | −1.92 0.74 1.65 | 0.33 | 0.01 |
| O30 | 2.69 | 2.10 0.71 1.52 | 0.16 | 0.01 |
| C1 | 3.06 | 1.75 −1.12 −2.25 | 0.07 | 0.01 |
| Mn71 | 3.06 | −0.12 1.34 2.75 | 0.18 | −4.48 |
| C9 | 3.06 | −1.80 −1.10 −2.22 | 0.10 | 0.01 |
| Y81 | 3.40 | −1.76 2.87 0.49 | 0.07 | 0.01 |
| C10 | 3.43 | 0.55 2.64 −2.11 | 0.28 | 0.02 |
| Y74 | 3.44 | −1.72 −1.52 2.56 | 0.10 | 0.00 |
| Y73 | 3.45 | 1.87 2.85 0.49 | 0.07 | 0.01 |

VASP's levels round the last filled one were these, in eV.

```
 spin component 1
 k-point     1 :       0.2300    0.2280   -0.4580
  band No.  band energies     occupation
    299       3.0721      1.00000
    300       3.1217      1.00000
    301       3.1942      1.00000
    302       3.4302      1.00000
    303       3.6387      1.00000
    304       4.7907      1.00000
    305       7.1284      0.00000
    306       7.2653      0.00000
    307       7.3115      0.00000
    308       7.3689      0.00000
    309       7.4118      0.00000
    310       7.4898      0.00000
 spin component 2
 k-point     1 :       0.2300    0.2280   -0.4580
  band No.  band energies     occupation
    303       3.4794      1.00000
    304       3.7840      1.00000
    305       3.8012      1.00000
    306       3.8599      1.00000
    307       3.8970      1.00000
    308       3.9341      1.00000
    309       5.8389      0.00000
    310       7.0754      0.00000
    311       7.2824      0.00000
    312       7.3476      0.00000
    313       7.4271      0.00000
    314       7.5052      0.00000
```

The mean potential at the atoms differs from the perfect cell's so that −0.102 eV is added to each, and the perfect cell's highest filled level, 3.719 eV, is taken away. The shares are from VASP's projections on the atoms.

| Spin | Band | Level (eV) | Filling | Atoms spanned | Largest shares |
|---|---|---|---|---|---|
| up | 304 | 0.97 | 1.00 | 5.3 | In84 40%, O54 9%, O30 8% |
| up | 305 | 3.31 | 0.00 | 25 | Mn71 12%, Mn69 9%, Mn62 7% |
| down | 308 | 0.11 | 1.00 | 6.8 | Mn68 31%, Mn69 20%, O54 5% |
| down | 309 | 2.02 | 0.00 | 5.5 | In84 40%, O54 7%, O30 5% |

E_defect − E_perfect = −1021.5478 − (−1015.7080) = −5.840 eV.

With the second sampling of k the same atoms gave this.

```
   1 F= -.10215823E+04 E0= -.10215823E+04  d E =-.144979E-20  mag=    -4.0000
```

There the difference is −1021.5823 − (−1015.7473) = −5.835 eV. The error bar is √(0.005² + 0.007²), which is rounded to 0.01 eV.

Against the pure elements, with E_F = 0, E_f = −5.840 + (−12.920) − (−22.216) = 3.46 ± 0.01 eV. It becomes 3.46 + (−2.17) − (−0.78) = 2.07 eV when fixed by the rival phases.

##### Charge −1

VASP printed this energy after each step of the relaxation, in eV, and then these last iterations.

```
   1 F= -.10155695E+04 E0= -.10155695E+04  d E =-.877710E-15  mag=    -5.0000
   1 F= -.10150969E+04 E0= -.10150969E+04  d E =-.101510E+04  mag=    -5.0000
   2 F= -.10159100E+04 E0= -.10159100E+04  d E =-.101591E+04  mag=    -5.0000
   3 F= -.10163071E+04 E0= -.10163071E+04  d E =-.101631E+04  mag=    -5.0000
   4 F= -.10163145E+04 E0= -.10163145E+04  d E =-.101631E+04  mag=    -5.0000
   5 F= -.10164963E+04 E0= -.10164963E+04  d E =-.101650E+04  mag=    -5.0000
   6 F= -.10163300E+04 E0= -.10163300E+04  d E =-.101633E+04  mag=    -5.0000
   7 F= -.10166393E+04 E0= -.10166393E+04  d E =-.101664E+04  mag=    -5.0000
   8 F= -.10166980E+04 E0= -.10166980E+04  d E =-.101670E+04  mag=    -5.0000
   9 F= -.10166984E+04 E0= -.10166984E+04  d E =-.101670E+04  mag=    -5.0000
  10 F= -.10167239E+04 E0= -.10167239E+04  d E =-.101672E+04  mag=    -5.0000
  11 F= -.10167030E+04 E0= -.10167030E+04  d E =-.101670E+04  mag=    -5.0000
  12 F= -.10167680E+04 E0= -.10167680E+04  d E =-.101677E+04  mag=    -5.0000
  13 F= -.10167255E+04 E0= -.10167255E+04  d E =-.101673E+04  mag=    -5.0000
  14 F= -.10167854E+04 E0= -.10167854E+04  d E =-.101679E+04  mag=    -5.0000
  15 F= -.10167650E+04 E0= -.10167650E+04  d E =-.101677E+04  mag=    -5.0000
  16 F= -.10167927E+04 E0= -.10167927E+04  d E =-.101679E+04  mag=    -5.0000
  17 F= -.10167837E+04 E0= -.10167837E+04  d E =-.101678E+04  mag=    -5.0000
  18 F= -.10167947E+04 E0= -.10167947E+04  d E =-.101679E+04  mag=    -5.0000
  19 F= -.10167836E+04 E0= -.10167836E+04  d E =-.101678E+04  mag=    -5.0000
  20 F= -.10167968E+04 E0= -.10167968E+04  d E =-.101680E+04  mag=    -5.0000
  21 F= -.10167819E+04 E0= -.10167819E+04  d E =-.101678E+04  mag=    -5.0000
  22 F= -.10167992E+04 E0= -.10167992E+04  d E =-.101680E+04  mag=    -5.0000
  23 F= -.10167847E+04 E0= -.10167847E+04  d E =-.101678E+04  mag=    -5.0000
  24 F= -.10168007E+04 E0= -.10168007E+04  d E =-.101680E+04  mag=    -5.0000
  25 F= -.10167865E+04 E0= -.10167865E+04  d E =-.101679E+04  mag=    -5.0000
   1 F= -.10167866E+04 E0= -.10167866E+04  d E =-.105321E-27  mag=    -5.0000

       N       E                     dE             d eps       ncg     rms          rms(c)
DAV:   1    -0.101678656598E+04   -0.10168E+04   -0.52240E-04   928   0.136E-01    0.437E-02
DAV:   2    -0.101678658150E+04   -0.15511E-04   -0.42404E-04   856   0.498E-02    0.428E-02
DAV:   3    -0.101678657914E+04    0.23518E-05   -0.57830E-05   744   0.228E-02    0.377E-02
DAV:   4    -0.101678656011E+04    0.19029E-04   -0.25890E-05   720   0.205E-02
   1 F= -.10167866E+04 E0= -.10167866E+04  d E =-.105321E-27  mag=    -5.0000

  free  energy   TOTEN  =     -1016.78656011 eV
  energy  without entropy=    -1016.78656011  energy(sigma->0) =    -1016.78656011
```

It has 2 electrons more than the nominal charges would give. It started from the neutral state's atoms. In 27 steps F fell by 1.22 eV, E0 ended at −1016.7866 eV, and the largest force ended at 0.307 eV/Å. The cell's moment is −5.00 μB, against 0.00 without the defect. The relaxation and the second sampling of k took 106 min of wall time on 16 CPU cores.

Its atoms are C 1 to 12, N 13 to 24, O 25 to 60, Mn 61 to 71, Y 72 to 83 and In 84. These are the relaxed atoms nearest to the defect, and any others that moved far, with the moments that VASP found in their spheres.

| Atom | From the defect (Å) | Offset x, y, z (Å) | Moved (Å) | Moment (μB) |
|---|---|---|---|---|
| In84 (the defect's) | 0.00 | 0.00 0.00 0.00 | 0.33 | −0.01 |
| O28 | 2.19 | 0.03 −1.65 1.44 | 0.12 | −0.01 |
| N14 | 2.38 | 1.89 −1.26 −0.72 | 0.56 | −0.01 |
| N22 | 2.41 | −2.04 −1.01 −0.80 | 0.25 | −0.01 |
| O30 | 2.84 | 2.15 0.59 1.77 | 0.22 | −0.04 |
| O54 | 2.85 | −1.94 0.65 1.98 | 0.37 | −0.07 |
| C1 | 3.02 | 1.83 −1.45 −1.91 | 0.28 | 0.00 |
| C9 | 3.05 | −1.92 −1.34 −1.96 | 0.11 | 0.00 |
| O50 | 3.16 | 0.00 3.08 −0.71 | 1.28 | 0.00 |
| Y81 | 3.30 | −1.76 2.70 0.70 | 0.12 | 0.00 |
| Y73 | 3.33 | 1.82 2.68 0.75 | 0.13 | 0.00 |
| Mn71 | 3.39 | −0.25 1.25 3.14 | 0.29 | −4.50 |
| C10 | 3.43 | 0.55 2.84 −1.84 | 0.56 | 0.00 |
| O59 | 3.50 | 0.05 2.82 2.06 | 0.19 | −0.03 |
| O49 | 3.69 | −0.02 2.32 −2.87 | 0.36 | 0.00 |
| O27 | 4.11 | 1.80 3.15 −1.93 | 0.51 | 0.00 |
| O25 | 5.14 | 3.91 1.71 −2.86 | 0.38 | −0.01 |

VASP's levels round the last filled one were these, in eV.

```
 spin component 1
 k-point     1 :       0.2300    0.2280   -0.4580
  band No.  band energies     occupation
    299       3.0662      1.00000
    300       3.1144      1.00000
    301       3.2542      1.00000
    302       3.5711      1.00000
    303       3.7836      1.00000
    304       3.8856      1.00000
    305       6.9612      0.00000
    306       7.1488      0.00000
    307       7.2099      0.00000
    308       7.3402      0.00000
    309       7.3987      0.00000
    310       7.4171      0.00000
 spin component 2
 k-point     1 :       0.2300    0.2280   -0.4580
  band No.  band energies     occupation
    304       3.6029      1.00000
    305       3.7183      1.00000
    306       3.7848      1.00000
    307       3.8117      1.00000
    308       3.8569      1.00000
    309       4.1329      1.00000
    310       6.9091      0.00000
    311       7.1286      0.00000
    312       7.2431      0.00000
    313       7.3193      0.00000
    314       7.3830      0.00000
    315       7.4420      0.00000
```

The mean potential at the atoms differs from the perfect cell's so that −0.109 eV is added to each, and the perfect cell's highest filled level, 3.719 eV, is taken away. The shares are from VASP's projections on the atoms.

| Spin | Band | Level (eV) | Filling | Atoms spanned | Largest shares |
|---|---|---|---|---|---|
| up | 304 | 0.06 | 1.00 | 7.5 | In84 30%, Mn61 16%, O30 6% |
| up | 305 | 3.13 | 0.00 | 28.8 | Mn69 9%, Mn71 8%, Mn62 6% |
| down | 309 | 0.31 | 1.00 | 8.5 | In84 22%, Mn68 21%, O54 10% |
| down | 310 | 3.08 | 0.00 | 9.6 | Mn63 22%, Mn70 17%, Mn67 15% |

VASP's potentials at the atoms were these, in eV.

```
       1 -54.4254       2 -56.5616       3 -55.0586       4 -56.6399       5 -54.2815
       6 -56.6119       7 -54.9755       8 -56.6434       9 -54.2860      10 -56.2661
      11 -54.9601      12 -56.9529      13 -67.3746      14 -67.3004      15 -67.7760
      16 -67.8760      17 -67.2704      18 -67.1298      19 -67.7566      20 -67.8185
      21 -67.2383      22 -67.1949      23 -67.8687      24 -67.8188      25 -75.7039
      26 -76.2898      27 -75.4965      28 -74.1768      29 -74.1897      30 -73.9617
      31 -75.9703      32 -75.9248      33 -76.2672      34 -73.9648      35 -74.3452
      36 -74.1806      37 -75.8088      38 -76.3037      39 -75.8669      40 -74.1931
      41 -74.2909      42 -74.0424      43 -75.8798      44 -75.9954      45 -76.3067
      46 -73.9999      47 -74.2055      48 -74.2057      49 -75.5091      50 -75.7843
      51 -75.8881      52 -74.2355      53 -74.2519      54 -74.0831      55 -76.1998
      56 -76.3104      57 -76.5879      58 -73.9913      59 -74.4502      60 -74.1381
      61 -74.6430      62 -74.9584      63 -75.3430      64 -74.7439      65 -74.7753
      66 -74.8313      67 -75.3400      68 -74.7117      69 -74.8222      70 -75.3967
      71 -75.2450      72 -39.5929      73 -39.8454      74 -39.5946      75 -40.0120
      76 -39.8168      77 -39.6314      78 -39.4978      79 -40.0168      80 -39.7026
      81 -39.7244      82 -39.5478      83 -39.9525      84-101.3816
```

The point-charge model gives +0.130 eV for the images. Beyond 4.26 Å the 56 far atoms' potentials differ from the model's by −0.110 V, with a scatter of 0.134 V. So E_corr = 0.130 − (−1)(−0.110) = +0.020 eV.

E_defect − E_perfect = −1016.7866 − (−1015.7080) = −1.079 eV.

With the second sampling of k the same atoms gave this.

```
   1 F= -.10168254E+04 E0= -.10168254E+04  d E =-.236429E-41  mag=    -5.0000
```

There the difference is −1016.8254 − (−1015.7473) = −1.078 eV. The error bar is √(0.000² + 0.134² + 0.020²), which is rounded to 0.14 eV.

Against the pure elements, with E_F = 0, E_f = −1.079 + (0.020) + (−12.920) − (−22.216) + (−1)(3.779) = 4.46 ± 0.14 eV. It becomes 4.46 + (−2.17) − (−0.78) = 3.07 eV when fixed by the rival phases.

##### Its transition levels

Its lowest states cross where E_F = (4.46 − (1.48))/2 = 1.49 eV, from +1 to −1.

#### The Cd-on-Y substitute, on site Y2

##### Charge +1

VASP printed this energy after each step of the relaxation, in eV, and then these last iterations.

```
   1 F= -.10123556E+04 E0= -.10123536E+04  d E =-.397662E-02  mag=     0.0002
   1 F= -.10115645E+04 E0= -.10115628E+04  d E =-.101156E+04  mag=     0.0003
   2 F= -.10124752E+04 E0= -.10124734E+04  d E =-.101248E+04  mag=    -0.0003
   3 F= -.10122337E+04 E0= -.10122305E+04  d E =-.101223E+04  mag=     0.0006
   4 F= -.10125186E+04 E0= -.10125176E+04  d E =-.101252E+04  mag=     0.0005
   5 F= -.10122285E+04 E0= -.10122285E+04  d E =-.101223E+04  mag=     0.0086
   6 F= -.10126168E+04 E0= -.10126164E+04  d E =-.101262E+04  mag=     0.0087
   7 F= -.10125436E+04 E0= -.10125436E+04  d E =-.101254E+04  mag=     0.0677
   8 F= -.10127128E+04 E0= -.10127128E+04  d E =-.101271E+04  mag=    -0.0038
   9 F= -.10125948E+04 E0= -.10125948E+04  d E =-.101259E+04  mag=     0.0006
  10 F= -.10127603E+04 E0= -.10127603E+04  d E =-.101276E+04  mag=     0.0003
  11 F= -.10126858E+04 E0= -.10126858E+04  d E =-.101269E+04  mag=     0.0013
  12 F= -.10127817E+04 E0= -.10127817E+04  d E =-.101278E+04  mag=    -0.0003
  13 F= -.10127592E+04 E0= -.10127592E+04  d E =-.101276E+04  mag=    -0.0003
  14 F= -.10127953E+04 E0= -.10127953E+04  d E =-.101280E+04  mag=     0.0016
  15 F= -.10127809E+04 E0= -.10127809E+04  d E =-.101278E+04  mag=     0.0004
  16 F= -.10127999E+04 E0= -.10127999E+04  d E =-.101280E+04  mag=    -0.0008
  17 F= -.10127625E+04 E0= -.10127625E+04  d E =-.101276E+04  mag=    -0.0011
  18 F= -.10128041E+04 E0= -.10128041E+04  d E =-.101280E+04  mag=    -0.0007
  19 F= -.10127973E+04 E0= -.10127973E+04  d E =-.101280E+04  mag=    -0.0007
  20 F= -.10128066E+04 E0= -.10128066E+04  d E =-.101281E+04  mag=     0.0002
  21 F= -.10127920E+04 E0= -.10127920E+04  d E =-.101279E+04  mag=     0.0001
  22 F= -.10128112E+04 E0= -.10128112E+04  d E =-.101281E+04  mag=     0.0005
  23 F= -.10127641E+04 E0= -.10127641E+04  d E =-.101276E+04  mag=     0.0009
  24 F= -.10128242E+04 E0= -.10128242E+04  d E =-.101282E+04  mag=     0.0003
  25 F= -.10128375E+04 E0= -.10128375E+04  d E =-.101284E+04  mag=    -0.0002
  26 F= -.10128521E+04 E0= -.10128521E+04  d E =-.101285E+04  mag=    -0.0003
  27 F= -.10128351E+04 E0= -.10128351E+04  d E =-.101284E+04  mag=     0.0002
  28 F= -.10128805E+04 E0= -.10128805E+04  d E =-.101288E+04  mag=     0.0001
  29 F= -.10128362E+04 E0= -.10128362E+04  d E =-.101284E+04  mag=     0.0001
  30 F= -.10128935E+04 E0= -.10128935E+04  d E =-.101289E+04  mag=     0.0000
  31 F= -.10129115E+04 E0= -.10129115E+04  d E =-.101291E+04  mag=     0.0002
  32 F= -.10129282E+04 E0= -.10129282E+04  d E =-.101293E+04  mag=    -0.0001
  33 F= -.10129234E+04 E0= -.10129234E+04  d E =-.101292E+04  mag=    -0.0001
  34 F= -.10129396E+04 E0= -.10129396E+04  d E =-.101294E+04  mag=    -0.0001
  35 F= -.10129289E+04 E0= -.10129289E+04  d E =-.101293E+04  mag=     0.0001
  36 F= -.10129430E+04 E0= -.10129430E+04  d E =-.101294E+04  mag=     0.0001
  37 F= -.10129275E+04 E0= -.10129275E+04  d E =-.101293E+04  mag=    -0.0001
  38 F= -.10129476E+04 E0= -.10129476E+04  d E =-.101295E+04  mag=     0.0000
  39 F= -.10129180E+04 E0= -.10129180E+04  d E =-.101292E+04  mag=    -0.0000
  40 F= -.10129545E+04 E0= -.10129545E+04  d E =-.101295E+04  mag=     0.0000
  41 F= -.10129406E+04 E0= -.10129406E+04  d E =-.101294E+04  mag=     0.0000
  42 F= -.10129524E+04 E0= -.10129524E+04  d E =-.101295E+04  mag=     0.0000
  43 F= -.10129298E+04 E0= -.10129298E+04  d E =-.101293E+04  mag=    -0.0000
  44 F= -.10129555E+04 E0= -.10129555E+04  d E =-.101296E+04  mag=    -0.0001
  45 F= -.10129497E+04 E0= -.10129497E+04  d E =-.101295E+04  mag=     0.0000
  46 F= -.10129548E+04 E0= -.10129548E+04  d E =-.101295E+04  mag=    -0.0001
  47 F= -.10129444E+04 E0= -.10129444E+04  d E =-.101294E+04  mag=     0.0000
   1 F= -.10129444E+04 E0= -.10129444E+04  d E =-.502248E-12  mag=     0.0000

       N       E                     dE             d eps       ncg     rms          rms(c)
DAV:   1    -0.101294447100E+04   -0.10129E+04   -0.82162E-04  1152   0.954E-02    0.502E-02
DAV:   2    -0.101294444541E+04    0.25585E-04   -0.18042E-04   704   0.410E-02    0.429E-02
DAV:   3    -0.101294442451E+04    0.20902E-04   -0.12202E-04   688   0.242E-02    0.246E-02
DAV:   4    -0.101294441564E+04    0.88729E-05   -0.10355E-04   688   0.290E-02
   1 F= -.10129444E+04 E0= -.10129444E+04  d E =-.502248E-12  mag=     0.0000

  free  energy   TOTEN  =     -1012.94441564 eV
  energy  without entropy=    -1012.94441564  energy(sigma->0) =    -1012.94441564
```

It has 2 holes more than the nominal charges would give. It started from the neutral state's atoms. In 49 steps F fell by 0.59 eV, E0 ended at −1012.9444 eV, and the largest force ended at 0.209 eV/Å. The cell's moment is 0.00 μB, against 0.00 without the defect. The relaxation and the second sampling of k took 103 min of wall time on 16 CPU cores.

Its atoms are C 1 to 12, N 13 to 24, O 25 to 60, Mn 61 to 72, Y 73 to 83 and Cd 84. These are the relaxed atoms nearest to the defect, and any others that moved far, with the moments that VASP found in their spheres.

| Atom | From the defect (Å) | Offset x, y, z (Å) | Moved (Å) | Moment (μB) |
|---|---|---|---|---|
| Cd84 (the defect's) | 0.00 | 0.00 0.00 0.00 | 0.14 | 0.00 |
| O47 | 2.22 | −1.75 0.26 1.35 | 0.06 | −0.03 |
| O59 | 2.28 | 1.83 0.09 1.34 | 0.17 | −0.03 |
| O51 | 2.28 | −0.52 0.15 −2.22 | 0.28 | 0.00 |
| O40 | 2.33 | 0.01 2.20 0.75 | 0.13 | −0.02 |
| O50 | 2.50 | 1.90 −0.98 −1.29 | 0.20 | 0.01 |
| O54 | 2.51 | −0.06 −2.21 1.19 | 0.20 | −0.04 |
| O38 | 2.76 | −2.14 −1.10 −1.34 | 0.34 | 0.01 |
| C6 | 2.92 | −1.58 −0.58 −2.38 | 0.22 | 0.01 |
| Mn72 | 3.16 | 1.31 −1.36 2.53 | 0.45 | −4.50 |
| Mn68 | 3.30 | −1.84 −1.52 2.27 | 0.15 | −4.51 |
| C10 | 3.34 | 2.30 −0.40 −2.39 | 0.14 | 0.01 |
| Mn69 | 3.37 | 1.56 −2.94 −0.52 | 0.10 | 4.54 |
| Y82 | 3.50 | 1.76 2.20 2.08 | 0.16 | 0.01 |
| Mn61 | 3.76 | −0.13 3.74 −0.28 | 0.23 | 3.79 |
| O56 | 4.40 | 0.09 −0.90 4.31 | 0.51 | −0.01 |
| O55 | 4.44 | 1.43 0.90 4.11 | 0.41 | −0.01 |
| O30 | 4.71 | 4.06 −2.18 0.97 | 0.46 | −0.04 |
| O45 | 6.49 | −2.71 −0.01 5.89 | 0.67 | 0.03 |
| Mn70 | 6.62 | −0.05 −3.38 −5.69 | 0.57 | −3.80 |
| Mn71 | 6.67 | −0.90 −1.35 6.46 | 0.66 | 4.53 |
| O31 | 7.07 | 0.04 −5.39 4.57 | 0.34 | 0.00 |
| O48 | 7.17 | −1.95 −3.47 −5.97 | 0.31 | 0.02 |
| O36 | 7.30 | −0.14 3.51 −6.40 | 0.32 | −0.04 |
| O58 | 8.23 | 5.21 1.28 −6.25 | 0.49 | 0.05 |

VASP's levels round the last filled one were these, in eV.

```
 spin component 1
 k-point     1 :       0.2300    0.2280   -0.4580
  band No.  band energies     occupation
    301       2.6820      1.00000
    302       2.7355      1.00000
    303       2.7946      1.00000
    304       2.8739      1.00000
    305       3.1979      1.00000
    306       3.4332      1.00000
    307       4.7432      0.00000
    308       6.5546      0.00000
    309       6.7073      0.00000
    310       6.8228      0.00000
    311       6.8961      0.00000
    312       6.9398      0.00000
 spin component 2
 k-point     1 :       0.2300    0.2280   -0.4580
  band No.  band energies     occupation
    301       2.8811      1.00000
    302       3.2368      1.00000
    303       3.3695      1.00000
    304       3.4373      1.00000
    305       3.5628      1.00000
    306       3.6036      1.00000
    307       4.8817      0.00000
    308       6.6057      0.00000
    309       6.6776      0.00000
    310       6.7645      0.00000
    311       6.7785      0.00000
    312       6.8785      0.00000
```

The mean potential at the atoms differs from the perfect cell's so that +0.156 eV is added to each, and the perfect cell's highest filled level, 3.719 eV, is taken away. The shares are from VASP's projections on the atoms.

| Spin | Band | Level (eV) | Filling | Atoms spanned | Largest shares |
|---|---|---|---|---|---|
| up | 306 | −0.13 | 1.00 | 2.9 | Mn65 57%, O52 11%, O42 6% |
| up | 307 | 1.18 | 0.00 | 2.6 | Mn61 60%, O40 10%, O30 9% |
| up | 308 | 2.99 | 0.00 | 1.6 | Mn70 79%, Mn71 3% |
| up | 309 | 3.14 | 0.00 | 1.8 | Mn70 74% |
| down | 306 | 0.04 | 1.00 | 3.3 | Mn68 53%, O47 11%, O54 7% |
| down | 307 | 1.32 | 0.00 | 2.9 | Mn70 56%, O48 9%, O53 7% |
| down | 308 | 3.04 | 0.00 | 2.4 | Mn61 63%, Cd84 6%, C2 3% |
| down | 309 | 3.11 | 0.00 | 2.1 | Mn61 69%, Cd84 4% |

VASP's potentials at the atoms were these, in eV.

```
       1 -54.4153       2 -56.8985       3 -55.0817       4 -56.6251       5 -54.7613
       6 -56.8773       7 -55.0278       8 -56.6147       9 -54.4623      10 -56.7633
      11 -55.1877      12 -56.9691      13 -67.3854      14 -67.2682      15 -67.7930
      16 -67.8945      17 -67.6683      18 -67.6828      19 -67.9638      20 -67.8880
      21 -67.3583      22 -67.4012      23 -67.8852      24 -68.0195      25 -76.1102
      26 -76.7020      27 -76.0493      28 -74.4143      29 -74.4777      30 -74.4570
      31 -75.9831      32 -75.8936      33 -76.2775      34 -74.1802      35 -74.4428
      36 -74.3814      37 -76.1396      38 -76.4121      39 -76.1525      40 -74.7202
      41 -74.4280      42 -74.2345      43 -75.8712      44 -75.9499      45 -76.3674
      46 -74.2747      47 -74.3058      48 -74.8593      49 -76.0200      50 -76.4045
      51 -76.2984      52 -74.3538      53 -74.6746      54 -74.2218      55 -76.1856
      56 -76.3920      57 -76.6343      58 -74.5376      59 -74.4905      60 -74.8590
      61 -76.9047      62 -75.2418      63 -75.6930      64 -74.9309      65 -75.0008
      66 -75.2504      67 -75.4545      68 -74.9251      69 -75.2038      70 -76.7972
      71 -75.6850      72 -75.3175      73 -40.1474      74 -39.7301      75 -39.6984
      76 -40.1778      77 -40.3289      78 -39.6923      79 -39.5835      80 -40.2764
      81 -40.0053      82 -39.7777      83 -40.1185      84 -42.3914
```

Mn70, 6.6 Å away, lies 1.8 V from the far atoms' median, and its moment has gone from −4.47 to −3.80 μB, so it holds a carrier. So the alignment leaves out O48, N21, O53, O58, O60 and Mn70. Mn61, 3.8 Å away, lies 1.6 V from the far atoms' median, and its moment has gone from 4.53 to 3.79 μB, so it holds a carrier. So the alignment leaves out O26 and O30.

The point-charge model gives +0.130 eV for the images. Beyond 4.26 Å the 47 remaining far atoms' potentials differ from the model's by +0.207 V, with a scatter of 0.178 V. So E_corr = 0.130 − (+1)(0.207) = −0.077 eV.

E_defect − E_perfect = −1012.9444 − (−1015.7080) = 2.764 eV.

With the second sampling of k the same atoms gave this.

```
   1 F= -.10129797E+04 E0= -.10129797E+04  d E =-.155218E-15  mag=    -0.0000
```

There the difference is −1012.9797 − (−1015.7473) = 2.768 eV. The error bar is √(0.004² + 0.178² + 0.017²), which is rounded to 0.18 eV.

Against the pure elements, with E_F = 0, E_f = 2.764 + (−0.077) + (−20.041) − (−19.718) + (+1)(3.779) = 6.14 ± 0.18 eV. It becomes 6.14 + (−5.77) − (0.00) = 0.37 eV when fixed by the rival phases.

##### Charge 0

VASP printed this energy after each step of the relaxation, in eV, and then these last iterations.

```
   1 F= -.10047128E+04 E0= -.10047100E+04  d E =-.551365E-02  mag=    -0.6414
   1 F= -.10071302E+04 E0= -.10071302E+04  d E =-.100713E+04  mag=    -1.0000
   2 F= -.10077482E+04 E0= -.10077482E+04  d E =-.100775E+04  mag=    -1.0000
   3 F= -.10082414E+04 E0= -.10082414E+04  d E =-.100824E+04  mag=    -1.0000
   4 F= -.10083881E+04 E0= -.10083881E+04  d E =-.100839E+04  mag=    -1.0000
   5 F= -.10081173E+04 E0= -.10081173E+04  d E =-.100812E+04  mag=    -1.0000
   6 F= -.10085987E+04 E0= -.10085987E+04  d E =-.100860E+04  mag=    -1.0000
   7 F= -.10081099E+04 E0= -.10081099E+04  d E =-.100811E+04  mag=    -1.0000
   8 F= -.10086790E+04 E0= -.10086790E+04  d E =-.100868E+04  mag=    -1.0000
   9 F= -.10084761E+04 E0= -.10084761E+04  d E =-.100848E+04  mag=    -1.0000
  10 F= -.10087240E+04 E0= -.10087240E+04  d E =-.100872E+04  mag=    -1.0000
  11 F= -.10086309E+04 E0= -.10086309E+04  d E =-.100863E+04  mag=    -1.0000
  12 F= -.10087490E+04 E0= -.10087490E+04  d E =-.100875E+04  mag=    -1.0000
  13 F= -.10086401E+04 E0= -.10086401E+04  d E =-.100864E+04  mag=    -1.0000
  14 F= -.10087633E+04 E0= -.10087633E+04  d E =-.100876E+04  mag=    -1.0000
  15 F= -.10087012E+04 E0= -.10087012E+04  d E =-.100870E+04  mag=    -1.0000
  16 F= -.10087699E+04 E0= -.10087699E+04  d E =-.100877E+04  mag=    -1.0000
  17 F= -.10087351E+04 E0= -.10087351E+04  d E =-.100874E+04  mag=    -1.0000
  18 F= -.10087726E+04 E0= -.10087726E+04  d E =-.100877E+04  mag=    -1.0000
  19 F= -.10087440E+04 E0= -.10087440E+04  d E =-.100874E+04  mag=    -1.0000
  20 F= -.10087781E+04 E0= -.10087781E+04  d E =-.100878E+04  mag=    -1.0000
  21 F= -.10087393E+04 E0= -.10087393E+04  d E =-.100874E+04  mag=    -1.0000
  22 F= -.10087800E+04 E0= -.10087800E+04  d E =-.100878E+04  mag=    -1.0000
  23 F= -.10087621E+04 E0= -.10087621E+04  d E =-.100876E+04  mag=    -1.0000
  24 F= -.10087707E+04 E0= -.10087707E+04  d E =-.100877E+04  mag=    -1.0000
  25 F= -.10087211E+04 E0= -.10087211E+04  d E =-.100872E+04  mag=    -1.0000
  26 F= -.10087798E+04 E0= -.10087798E+04  d E =-.100878E+04  mag=    -1.0000
  27 F= -.10087495E+04 E0= -.10087495E+04  d E =-.100875E+04  mag=    -1.0000
   1 F= -.10087805E+04 E0= -.10087805E+04  d E =-.760781E-27  mag=    -1.0000

       N       E                     dE             d eps       ncg     rms          rms(c)
DAV:   1    -0.100878044778E+04   -0.10088E+04   -0.30286E-04   728   0.440E-02    0.297E-02
DAV:   2    -0.100878045499E+04   -0.72041E-05   -0.73715E-05   728   0.215E-02    0.180E-02
DAV:   3    -0.100878045808E+04   -0.30941E-05   -0.31115E-05   712   0.140E-02
   1 F= -.10087805E+04 E0= -.10087805E+04  d E =-.760781E-27  mag=    -1.0000

  free  energy   TOTEN  =     -1008.78045808 eV
  energy  without entropy=    -1008.78045808  energy(sigma->0) =    -1008.78045808
```

It has 1 hole more than the nominal charges would give. It started from PET-MAD's structure, with the bonds round one or two ions bent to hold the extra charge, slightly shaken. In 29 steps F fell by 4.07 eV, E0 ended at −1008.7805 eV, and the largest force ended at 0.199 eV/Å. The cell's moment is −1.00 μB, against 0.00 without the defect. The relaxation and the second sampling of k took 107 min of wall time on 16 CPU cores.

Its atoms are C 1 to 12, N 13 to 24, O 25 to 60, Mn 61 to 72, Y 73 to 83 and Cd 84. These are the relaxed atoms nearest to the defect, and any others that moved far, with the moments that VASP found in their spheres.

| Atom | From the defect (Å) | Offset x, y, z (Å) | Moved (Å) | Moment (μB) |
|---|---|---|---|---|
| Cd84 (the defect's) | 0.00 | 0.00 0.00 0.00 | 0.13 | 0.00 |
| O47 | 2.24 | −1.75 0.23 1.37 | 0.07 | −0.03 |
| O59 | 2.28 | 1.81 0.09 1.39 | 0.09 | −0.03 |
| O40 | 2.33 | 0.01 2.19 0.78 | 0.14 | −0.02 |
| O51 | 2.33 | −0.46 0.17 −2.28 | 0.17 | 0.00 |
| O50 | 2.47 | 1.84 −1.09 −1.23 | 0.14 | 0.01 |
| O54 | 2.54 | −0.06 −2.26 1.15 | 0.18 | −0.04 |
| O38 | 2.61 | −1.99 −1.09 −1.30 | 0.17 | 0.01 |
| C6 | 2.88 | −1.48 −0.60 −2.39 | 0.12 | 0.01 |
| Mn72 | 3.17 | 1.38 −1.48 2.44 | 0.35 | −4.48 |
| C10 | 3.32 | 2.28 −0.55 −2.35 | 0.09 | 0.01 |
| Mn68 | 3.34 | −1.83 −1.51 2.36 | 0.06 | −4.52 |
| Mn69 | 3.42 | 1.52 −3.03 −0.49 | 0.07 | 4.53 |
| Y78 | 3.53 | −3.53 0.04 0.12 | 0.10 | 0.00 |
| Mn61 | 3.70 | −0.17 3.69 −0.29 | 0.19 | 3.78 |
| O30 | 4.70 | 4.03 −2.23 0.97 | 0.41 | −0.05 |

VASP's levels round the last filled one were these, in eV.

```
 spin component 1
 k-point     1 :       0.2300    0.2280   -0.4580
  band No.  band energies     occupation
    301       2.7689      1.00000
    302       2.8411      1.00000
    303       2.9255      1.00000
    304       2.9964      1.00000
    305       3.2285      1.00000
    306       3.3515      1.00000
    307       4.6288      0.00000
    308       6.8010      0.00000
    309       6.9909      0.00000
    310       7.1389      0.00000
    311       7.2108      0.00000
    312       7.2297      0.00000
 spin component 2
 k-point     1 :       0.2300    0.2280   -0.4580
  band No.  band energies     occupation
    302       3.2709      1.00000
    303       3.5090      1.00000
    304       3.5746      1.00000
    305       3.6048      1.00000
    306       3.6620      1.00000
    307       3.6935      1.00000
    308       6.4994      0.00000
    309       6.5559      0.00000
    310       6.6301      0.00000
    311       6.7663      0.00000
    312       6.9027      0.00000
    313       6.9534      0.00000
```

The mean potential at the atoms differs from the perfect cell's so that +0.103 eV is added to each, and the perfect cell's highest filled level, 3.719 eV, is taken away. The shares are from VASP's projections on the atoms.

| Spin | Band | Level (eV) | Filling | Atoms spanned | Largest shares |
|---|---|---|---|---|---|
| up | 306 | −0.26 | 1.00 | 2.9 | Mn65 57%, O52 11%, O42 6% |
| up | 307 | 1.01 | 0.00 | 2.6 | Mn61 61%, O40 10%, O30 9% |
| up | 308 | 3.19 | 0.00 | 10.5 | Cd84 28%, Y82 5%, Mn72 4% |
| down | 307 | 0.08 | 1.00 | 4.1 | Mn70 47%, O48 8%, O53 8% |
| down | 308 | 2.88 | 0.00 | 1.9 | Mn61 72%, Cd84 5% |
| down | 309 | 2.94 | 0.00 | 1.6 | Mn61 78%, Cd84 3% |
| down | 310 | 3.01 | 0.00 | 1.3 | Mn61 86% |
| down | 311 | 3.15 | 0.00 | 3.2 | Mn61 55%, Cd84 4% |

E_defect − E_perfect = −1008.7805 − (−1015.7080) = 6.928 eV.

With the second sampling of k the same atoms gave this.

```
   1 F= -.10088254E+04 E0= -.10088254E+04  d E =-.204025E-14  mag=    -1.0000
```

There the difference is −1008.8254 − (−1015.7473) = 6.922 eV. The error bar is √(0.006² + 0.006²), which is rounded to 0.01 eV.

Against the pure elements, with E_F = 0, E_f = 6.928 + (−20.041) − (−19.718) = 6.60 ± 0.01 eV. It becomes 6.60 + (−5.77) − (0.00) = 0.83 eV when fixed by the rival phases.

##### Charge −1

VASP printed this energy after each step of the relaxation, in eV, and then these last iterations.

```
   1 F= -.10041259E+04 E0= -.10041259E+04  d E =-.257335E-42  mag=    -0.0000
   1 F= -.10025253E+04 E0= -.10025253E+04  d E =-.100253E+04  mag=    -0.0000
   2 F= -.10045092E+04 E0= -.10045092E+04  d E =-.100451E+04  mag=    -0.0000
   3 F= -.10045168E+04 E0= -.10045168E+04  d E =-.100452E+04  mag=    -0.0000
   4 F= -.10045807E+04 E0= -.10045807E+04  d E =-.100458E+04  mag=    -0.0000
   5 F= -.10045198E+04 E0= -.10045198E+04  d E =-.100452E+04  mag=    -0.0000
   6 F= -.10047176E+04 E0= -.10047176E+04  d E =-.100472E+04  mag=    -0.0000
   7 F= -.10046399E+04 E0= -.10046399E+04  d E =-.100464E+04  mag=    -0.0000
   8 F= -.10047637E+04 E0= -.10047637E+04  d E =-.100476E+04  mag=    -0.0000
   9 F= -.10047284E+04 E0= -.10047284E+04  d E =-.100473E+04  mag=    -0.0000
  10 F= -.10047757E+04 E0= -.10047757E+04  d E =-.100478E+04  mag=    -0.0000
  11 F= -.10047665E+04 E0= -.10047665E+04  d E =-.100477E+04  mag=    -0.0000
  12 F= -.10047776E+04 E0= -.10047776E+04  d E =-.100478E+04  mag=    -0.0000
  13 F= -.10047647E+04 E0= -.10047647E+04  d E =-.100476E+04  mag=    -0.0000
  14 F= -.10047798E+04 E0= -.10047798E+04  d E =-.100478E+04  mag=    -0.0000
  15 F= -.10047647E+04 E0= -.10047647E+04  d E =-.100476E+04  mag=    -0.0000
  16 F= -.10047817E+04 E0= -.10047817E+04  d E =-.100478E+04  mag=    -0.0000
  17 F= -.10047729E+04 E0= -.10047729E+04  d E =-.100477E+04  mag=    -0.0000
   1 F= -.10047729E+04 E0= -.10047729E+04  d E =-.778279E-48  mag=    -0.0000

       N       E                     dE             d eps       ncg     rms          rms(c)
DAV:   1    -0.100477285943E+04   -0.10048E+04   -0.60788E-04  1016   0.140E-01    0.428E-02
DAV:   2    -0.100477289261E+04   -0.33184E-04   -0.44345E-04   856   0.532E-02    0.516E-02
DAV:   3    -0.100477288776E+04    0.48534E-05   -0.53661E-05   712   0.188E-02    0.448E-02
DAV:   4    -0.100477288037E+04    0.73889E-05   -0.18410E-05   688   0.128E-02
   1 F= -.10047729E+04 E0= -.10047729E+04  d E =-.778279E-48  mag=    -0.0000

  free  energy   TOTEN  =     -1004.77288037 eV
  energy  without entropy=    -1004.77288037  energy(sigma->0) =    -1004.77288037
```

At this charge every ion could keep its nominal one. It started from the perfect crystal's positions, slightly shaken. In 19 steps F fell by 0.65 eV, E0 ended at −1004.7729 eV, and the largest force ended at 0.188 eV/Å. The cell's moment is 0.00 μB, against 0.00 without the defect. The relaxation and the second sampling of k took 34 min of wall time on 16 CPU cores.

Its atoms are C 1 to 12, N 13 to 24, O 25 to 60, Mn 61 to 72, Y 73 to 83 and Cd 84. These are the relaxed atoms nearest to the defect, and any others that moved far, with the moments that VASP found in their spheres.

| Atom | From the defect (Å) | Offset x, y, z (Å) | Moved (Å) | Moment (μB) |
|---|---|---|---|---|
| Cd84 (the defect's) | 0.00 | 0.00 0.00 0.00 | 0.08 | 0.00 |
| O47 | 2.23 | −1.79 0.16 1.33 | 0.05 | −0.03 |
| O59 | 2.24 | 1.81 0.12 1.32 | 0.03 | −0.03 |
| O40 | 2.29 | −0.02 2.15 0.81 | 0.10 | 0.03 |
| O51 | 2.38 | −0.43 0.26 −2.33 | 0.05 | 0.00 |
| O50 | 2.48 | 1.78 −1.09 −1.34 | 0.06 | 0.01 |
| O54 | 2.56 | 0.04 −2.31 1.10 | 0.15 | −0.03 |
| O38 | 2.57 | −1.89 −1.08 −1.36 | 0.09 | 0.01 |
| C6 | 2.88 | −1.40 −0.58 −2.46 | 0.05 | 0.01 |
| Mn72 | 3.23 | 1.66 −1.58 2.27 | 0.12 | −4.51 |
| Mn68 | 3.28 | −1.76 −1.57 2.28 | 0.07 | −4.52 |
| C10 | 3.36 | 2.22 −0.58 −2.45 | 0.02 | 0.01 |
| Mn69 | 3.42 | 1.52 −3.03 −0.48 | 0.07 | 4.54 |
| Y82 | 3.48 | 1.75 2.21 2.04 | 0.04 | 0.01 |

VASP's levels round the last filled one were these, in eV.

```
 spin component 1
 k-point     1 :       0.2300    0.2280   -0.4580
  band No.  band energies     occupation
    302       2.8784      1.00000
    303       2.9247      1.00000
    304       2.9362      1.00000
    305       3.3719      1.00000
    306       3.4204      1.00000
    307       3.4698      1.00000
    308       6.8286      0.00000
    309       6.9747      0.00000
    310       7.1509      0.00000
    311       7.2001      0.00000
    312       7.2602      0.00000
    313       7.3465      0.00000
 spin component 2
 k-point     1 :       0.2300    0.2280   -0.4580
  band No.  band energies     occupation
    302       3.4500      1.00000
    303       3.5585      1.00000
    304       3.5741      1.00000
    305       3.5870      1.00000
    306       3.6254      1.00000
    307       3.7280      1.00000
    308       6.7895      0.00000
    309       6.9265      0.00000
    310       7.0777      0.00000
    311       7.1702      0.00000
    312       7.2137      0.00000
    313       7.3243      0.00000
```

The mean potential at the atoms differs from the perfect cell's so that +0.061 eV is added to each, and the perfect cell's highest filled level, 3.719 eV, is taken away. The shares are from VASP's projections on the atoms.

| Spin | Band | Level (eV) | Filling | Atoms spanned | Largest shares |
|---|---|---|---|---|---|
| up | 307 | −0.19 | 1.00 | 4.5 | Mn61 44%, Mn65 12%, O40 11% |
| up | 308 | 3.17 | 0.00 | 11.4 | Cd84 27%, C10 6%, Y82 4% |
| down | 307 | 0.07 | 1.00 | 5.5 | Mn68 38%, Mn72 16%, O47 7% |
| down | 308 | 3.13 | 0.00 | 20.4 | Cd84 16%, Mn63 8%, Mn67 6% |

VASP's potentials at the atoms were these, in eV.

```
       1 -54.6143       2 -56.9233       3 -55.1100       4 -56.7928       5 -54.5716
       6 -56.7586       7 -55.1734       8 -56.7252       9 -54.6243      10 -56.8492
      11 -55.0984      12 -56.7868      13 -67.5266      14 -67.4849      15 -67.9633
      16 -67.9563      17 -67.4907      18 -67.4401      19 -67.8784      20 -68.0162
      21 -67.5378      22 -67.5044      23 -67.9023      24 -67.9528      25 -76.1263
      26 -76.5921      27 -76.1546      28 -74.3821      29 -74.3714      30 -74.1811
      31 -76.1102      32 -76.0838      33 -76.4549      34 -74.1114      35 -74.5778
      36 -74.3006      37 -75.9986      38 -76.3987      39 -76.1902      40 -74.1497
      41 -74.3450      42 -74.1709      43 -76.0300      44 -76.0098      45 -76.4062
      46 -74.1425      47 -74.3053      48 -74.3032      49 -76.0766      50 -76.4660
      51 -76.0694      52 -74.3564      53 -74.3806      54 -74.1219      55 -76.0706
      56 -76.0927      57 -76.4518      58 -74.0968      59 -74.3708      60 -74.3201
      61 -75.0313      62 -75.0508      63 -75.4775      64 -75.1810      65 -74.9867
      66 -75.0393      67 -75.4941      68 -74.9335      69 -75.0302      70 -75.0477
      71 -75.4751      72 -75.0014      73 -40.0262      74 -39.7640      75 -39.6332
      76 -40.1526      77 -40.0287      78 -39.7870      79 -39.5832      80 -40.1759
      81 -40.0190      82 -39.5726      83 -40.1728      84 -42.3927
```

The point-charge model gives +0.130 eV for the images. Beyond 4.26 Å the 53 far atoms' potentials differ from the model's by +0.058 V, with a scatter of 0.033 V. So E_corr = 0.130 − (−1)(0.058) = +0.188 eV.

E_defect − E_perfect = −1004.7729 − (−1015.7080) = 10.935 eV.

With the second sampling of k the same atoms gave this.

```
   1 F= -.10048111E+04 E0= -.10048111E+04  d E =-.147113E-14  mag=    -0.0000
```

There the difference is −1004.8111 − (−1015.7473) = 10.936 eV. The error bar is √(0.001² + 0.033² + 0.015²), which is rounded to 0.04 eV.

Against the pure elements, with E_F = 0, E_f = 10.935 + (0.188) + (−20.041) − (−19.718) + (−1)(3.779) = 7.02 ± 0.04 eV. It becomes 7.02 + (−5.77) − (0.00) = 1.25 eV when fixed by the rival phases.

##### Its transition levels

Its lowest states cross where E_F = (7.02 − (6.14))/2 = 0.44 eV, from +1 to −1.

#### The Cu-on-Mn substitute, on site Mn4

##### Charge +1

VASP printed this energy after each step of the relaxation, in eV, and then these last iterations.

```
   1 F= -.10135496E+04 E0= -.10135434E+04  d E =-.122777E-01  mag=     4.3014
   1 F= -.10127786E+04 E0= -.10127729E+04  d E =-.101278E+04  mag=     4.3560
   2 F= -.10136492E+04 E0= -.10136427E+04  d E =-.101365E+04  mag=     4.1803
   3 F= -.10136126E+04 E0= -.10136073E+04  d E =-.101361E+04  mag=     4.2203
   4 F= -.10137205E+04 E0= -.10137149E+04  d E =-.101372E+04  mag=     4.0334
   5 F= -.10135768E+04 E0= -.10135721E+04  d E =-.101358E+04  mag=     4.4410
   6 F= -.10137434E+04 E0= -.10137381E+04  d E =-.101374E+04  mag=     4.2972
   7 F= -.10137110E+04 E0= -.10137064E+04  d E =-.101371E+04  mag=     4.4696
   8 F= -.10137782E+04 E0= -.10137731E+04  d E =-.101378E+04  mag=     4.3633
   9 F= -.10137290E+04 E0= -.10137243E+04  d E =-.101373E+04  mag=     4.4903
  10 F= -.10137940E+04 E0= -.10137891E+04  d E =-.101379E+04  mag=     4.4290
  11 F= -.10137986E+04 E0= -.10137949E+04  d E =-.101380E+04  mag=     4.6540
  12 F= -.10138134E+04 E0= -.10138130E+04  d E =-.101381E+04  mag=     4.9882
  13 F= -.10136605E+04 E0= -.10136605E+04  d E =-.101366E+04  mag=     4.9933
  14 F= -.10138527E+04 E0= -.10138527E+04  d E =-.101385E+04  mag=     4.9878
  15 F= -.10138447E+04 E0= -.10138447E+04  d E =-.101384E+04  mag=     4.9895
  16 F= -.10138437E+04 E0= -.10138437E+04  d E =-.101384E+04  mag=     4.9670
  17 F= -.10138416E+04 E0= -.10138416E+04  d E =-.101384E+04  mag=     5.0153
  18 F= -.10138254E+04 E0= -.10138254E+04  d E =-.101383E+04  mag=     4.9728
  19 F= -.10137976E+04 E0= -.10137976E+04  d E =-.101380E+04  mag=     4.9921
  20 F= -.10138487E+04 E0= -.10138487E+04  d E =-.101385E+04  mag=     4.9726
  21 F= -.10138125E+04 E0= -.10138125E+04  d E =-.101381E+04  mag=     5.0017
   1 F= -.10138483E+04 E0= -.10138483E+04  d E =-.765397E-14  mag=     4.9993

       N       E                     dE             d eps       ncg     rms          rms(c)
...
DAV:  11    -0.101384998142E+04    0.31107E-02   -0.29948E-02  1720   0.555E-01    0.402E-01
DAV:  12    -0.101384986813E+04    0.11329E-03   -0.10026E-02  1664   0.258E-01    0.329E-01
DAV:  13    -0.101384900583E+04    0.86230E-03   -0.16183E-03  1304   0.164E-01    0.206E-01
DAV:  14    -0.101384827197E+04    0.73387E-03   -0.18326E-03  1448   0.187E-01    0.109E-01
DAV:  15    -0.101384821417E+04    0.57798E-04   -0.21331E-03  1392   0.129E-01    0.827E-02
DAV:  16    -0.101384826885E+04   -0.54683E-04   -0.59007E-04  1032   0.564E-02
   1 F= -.10138483E+04 E0= -.10138483E+04  d E =-.765397E-14  mag=     4.9993

  free  energy   TOTEN  =     -1013.84826885 eV
  energy  without entropy=    -1013.84826885  energy(sigma->0) =    -1013.84826885
```

It has 2 holes more than the nominal charges would give. It started from the neutral state's atoms. In 23 steps F fell by 0.30 eV, E0 ended at −1013.8483 eV, and the largest force ended at 0.242 eV/Å. The cell's moment is 5.00 μB, against 0.00 without the defect. The relaxation and the second sampling of k took 80 min of wall time on 16 CPU cores.

Its atoms are C 1 to 12, N 13 to 24, O 25 to 60, Mn 61 to 71, Cu 72 and Y 73 to 84. These are the relaxed atoms nearest to the defect, and any others that moved far, with the moments that VASP found in their spheres.

| Atom | From the defect (Å) | Offset x, y, z (Å) | Moved (Å) | Moment (μB) |
|---|---|---|---|---|
| Cu72 (the defect's) | 0.00 | 0.00 0.00 0.00 | 0.22 | −0.17 |
| O59 | 1.87 | 0.21 1.58 −0.98 | 0.16 | −0.01 |
| N23 | 1.90 | 0.29 −1.62 0.94 | 0.21 | 0.00 |
| O56 | 2.26 | −1.32 0.86 1.63 | 0.26 | −0.01 |
| O54 | 2.34 | −1.77 −0.65 −1.38 | 0.37 | 0.00 |
| C3 | 2.71 | 0.43 −1.57 2.16 | 0.18 | 0.01 |
| O30 | 3.00 | 2.55 −0.72 −1.40 | 0.46 | −0.07 |
| C12 | 3.03 | −0.79 1.77 2.33 | 0.10 | 0.00 |
| Y82 | 3.14 | −1.55 1.45 −2.31 | 0.10 | 0.00 |
| Y75 | 3.18 | −1.51 −2.78 −0.30 | 0.07 | 0.00 |
| O55 | 3.24 | 0.12 2.60 1.94 | 0.11 | 0.00 |
| O32 | 3.31 | 2.73 0.77 1.71 | 0.22 | −0.01 |
| Y74 | 3.31 | 2.07 1.42 −2.16 | 0.14 | 0.01 |
| Mn68 | 3.33 | −3.32 0.07 0.04 | 0.06 | −4.54 |
| Mn62 | 7.17 | 2.47 1.53 6.55 | 0.10 | −3.77 |
| O36 | 7.35 | 4.24 1.02 5.92 | 0.33 | −0.02 |

VASP's levels round the last filled one were these, in eV.

```
 spin component 1
 k-point     1 :       0.2300    0.2280   -0.4580
  band No.  band energies     occupation
    302       2.9989      1.00000
    303       3.1460      1.00000
    304       3.1543      1.00000
    305       3.3080      1.00000
    306       3.4708      1.00000
    307       4.0359      1.00000
    308       4.4828      0.00000
    309       6.1534      0.00000
    310       6.6012      0.00000
    311       6.6386      0.00000
    312       6.7193      0.00000
    313       6.8280      0.00000
 spin component 2
 k-point     1 :       0.2300    0.2280   -0.4580
  band No.  band energies     occupation
    297       3.1110      1.00000
    298       3.5178      1.00000
    299       3.5422      1.00000
    300       3.6032      1.00000
    301       3.6733      1.00000
    302       3.7286      1.00000
    303       4.2802      0.00000
    304       6.8458      0.00000
    305       6.9351      0.00000
    306       6.9781      0.00000
    307       7.0411      0.00000
    308       7.0583      0.00000
```

The mean potential at the atoms differs from the perfect cell's so that +0.119 eV is added to each, and the perfect cell's highest filled level, 3.719 eV, is taken away. The shares are from VASP's projections on the atoms.

| Spin | Band | Level (eV) | Filling | Atoms spanned | Largest shares |
|---|---|---|---|---|---|
| up | 307 | 0.44 | 1.00 | 3.6 | Cu72 49%, Mn61 15%, O54 8% |
| up | 308 | 0.88 | 0.00 | 4.2 | Mn61 43%, Cu72 18%, O30 11% |
| up | 309 | 2.55 | 0.00 | 1.4 | Mn62 83% |
| up | 310 | 3.00 | 0.00 | 1.5 | Mn62 82% |
| up | 311 | 3.04 | 0.00 | 1.5 | Mn62 82%, Mn70 3% |
| up | 312 | 3.12 | 0.00 | 1.8 | Mn62 74%, Mn66 5%, Mn70 5% |
| down | 302 | 0.13 | 1.00 | 6.4 | Mn68 31%, Mn64 22%, Cu72 6% |
| down | 303 | 0.68 | 0.00 | 2.7 | Mn62 59%, O60 10%, O29 9% |

An extra carrier sits on Mn62, 7.2 Å away, so this state is a polaron at a distance from the defect, and a nearer ion might bind it more strongly.

VASP's potentials at the atoms were these, in eV.

```
       1 -54.7391       2 -56.9347       3 -55.0288       4 -56.5641       5 -54.6861
       6 -56.8626       7 -54.9460       8 -56.6114       9 -54.5916      10 -56.8516
      11 -55.0378      12 -56.5102      13 -67.7822      14 -67.6289      15 -67.7255
      16 -67.8850      17 -67.5904      18 -67.5929      19 -67.8195      20 -67.8021
      21 -67.5138      22 -67.4618      23 -67.9558      24 -67.8884      25 -76.1634
      26 -76.6371      27 -76.1348      28 -74.4099      29 -74.9851      30 -74.4920
      31 -75.8983      32 -75.8384      33 -76.3887      34 -74.0813      35 -74.2819
      36 -74.7687      37 -76.1060      38 -76.4731      39 -76.1964      40 -74.6183
      41 -74.3707      42 -74.1081      43 -75.8540      44 -75.9282      45 -76.3614
      46 -74.1541      47 -74.3485      48 -74.3739      49 -76.0456      50 -76.6368
      51 -76.1625      52 -74.2922      53 -74.3508      54 -74.0814      55 -75.8712
      56 -75.7375      57 -76.3357      58 -74.1641      59 -74.5919      60 -74.9607
      61 -76.4539      62 -77.0697      63 -75.6950      64 -74.8364      65 -74.8348
      66 -75.1024      67 -75.6583      68 -74.8640      69 -75.2650      70 -75.1891
      71 -75.4197      72 -71.3721      73 -40.1428      74 -39.7308      75 -39.6236
      76 -40.2002      77 -40.0543      78 -39.6950      79 -39.7168      80 -40.1569
      81 -40.0299      82 -39.8314      83 -39.7414      84 -40.2183
```

Mn62, 7.2 Å away, lies 2.1 V from the far atoms' median, and its moment has gone from −4.47 to −3.77 μB, so it holds a carrier. So the alignment leaves out N13, O29, O36, Mn62 and O60.

The point-charge model gives +0.130 eV for the images. Beyond 4.26 Å the 53 remaining far atoms' potentials differ from the model's by +0.157 V, with a scatter of 0.243 V. So E_corr = 0.130 − (+1)(0.157) = −0.027 eV.

E_defect − E_perfect = −1013.8483 − (−1015.7080) = 1.860 eV.

With the second sampling of k the same atoms gave this.

```
   1 F= -.10138839E+04 E0= -.10138839E+04  d E =-.481733E-14  mag=     5.0000
```

There the difference is −1013.8839 − (−1015.7473) = 1.863 eV. The error bar is √(0.004² + 0.243² + 0.010²), which is rounded to 0.25 eV.

Against the pure elements, with E_F = 0, E_f = 1.860 + (−0.027) + (−12.920) − (−10.534) + (+1)(3.779) = 3.23 ± 0.25 eV. It becomes 3.23 + (−2.17) − (0.00) = 1.06 eV when fixed by the rival phases.

##### Charge 0

VASP printed this energy after each step of the relaxation, in eV, and then these last iterations.

```
   1 F= -.10043479E+04 E0= -.10043423E+04  d E =-.112675E-01  mag=     4.8297
   1 F= -.10069682E+04 E0= -.10069626E+04  d E =-.100697E+04  mag=     5.1128
   2 F= -.10085139E+04 E0= -.10085139E+04  d E =-.100851E+04  mag=     5.6007
   1 F= -.10091765E+04 E0= -.10091747E+04  d E =-.356974E-02  mag=     4.1613
   1 F= -.10085708E+04 E0= -.10085708E+04  d E =-.130217E-46  mag=     4.0000
   1 F= -.10095347E+04 E0= -.10095338E+04  d E =-.166949E-02  mag=     4.0432
   1 F= -.10094553E+04 E0= -.10094553E+04  d E =-.107813E-56  mag=     4.0004
   1 F= -.10097481E+04 E0= -.10097481E+04  d E =-.224366E-22  mag=     3.9992
   1 F= -.10096978E+04 E0= -.10096978E+04  d E =-.778674E-18  mag=     4.0001
   1 F= -.10098433E+04 E0= -.10098433E+04  d E =-.278341E-44  mag=     4.0000
   1 F= -.10096605E+04 E0= -.10096605E+04  d E =-.153773E-43  mag=     4.0001
   1 F= -.10098635E+04 E0= -.10098635E+04  d E =-.127673E-58  mag=     3.9997
   1 F= -.10098093E+04 E0= -.10098093E+04  d E =-.179294E-35  mag=     4.0000
   1 F= -.10098889E+04 E0= -.10098889E+04  d E =-.176059E-53  mag=     4.0000
   1 F= -.10098680E+04 E0= -.10098680E+04  d E =-.182529E-47  mag=     4.0000
   1 F= -.10099025E+04 E0= -.10099025E+04  d E =-.846639E-12  mag=     4.0000
   1 F= -.10098796E+04 E0= -.10098796E+04  d E =-.203327E-57  mag=     4.0000
   1 F= -.10099013E+04 E0= -.10099013E+04  d E =-.317243E-12  mag=     4.0000
   1 F= -.10098935E+04 E0= -.10098935E+04  d E =-.110348E-11  mag=     4.0000
   1 F= -.10098969E+04 E0= -.10098969E+04  d E =-.360469E-17  mag=     4.0001
   1 F= -.10098665E+04 E0= -.10098665E+04  d E =-.455608E-18  mag=     4.0000
   1 F= -.10099070E+04 E0= -.10099070E+04  d E =-.148202E-16  mag=     4.0000
   1 F= -.10098785E+04 E0= -.10098785E+04  d E =-.300717E-11  mag=     4.0000
   1 F= -.10099073E+04 E0= -.10099073E+04  d E =-.955478E-15  mag=     4.0000

       N       E                     dE             d eps       ncg     rms          rms(c)
...
DAV:   7    -0.100992670932E+04    0.15257E-01   -0.16121E-01  1992   0.108E+00    0.162E+00
DAV:   8    -0.100992032411E+04    0.63852E-02   -0.33538E-02  1776   0.638E-01    0.860E-01
DAV:   9    -0.100990931559E+04    0.11009E-01   -0.23806E-02  1752   0.733E-01    0.639E-01
DAV:  10    -0.100990702470E+04    0.22909E-02   -0.22534E-02  1704   0.500E-01    0.211E-01
DAV:  11    -0.100990748534E+04   -0.46064E-03   -0.73229E-03  1408   0.201E-01    0.179E-01
DAV:  12    -0.100990733151E+04    0.15383E-03   -0.76908E-04  1136   0.955E-02
   1 F= -.10099073E+04 E0= -.10099073E+04  d E =-.955478E-15  mag=     4.0000

  free  energy   TOTEN  =     -1009.90733151 eV
  energy  without entropy=    -1009.90733151  energy(sigma->0) =    -1009.90733151
```

It has 1 hole more than the nominal charges would give. It started from PET-MAD's structure, with the bonds round one or two ions bent to hold the extra charge, slightly shaken. In 24 steps F fell by 5.56 eV, E0 ended at −1009.9073 eV, and the largest force ended at 0.335 eV/Å. The cell's moment is 4.00 μB, against 0.00 without the defect. The relaxation and the second sampling of k took 112 min of wall time on 16 CPU cores.

Its atoms are C 1 to 12, N 13 to 24, O 25 to 60, Mn 61 to 71, Cu 72 and Y 73 to 84. These are the relaxed atoms nearest to the defect, and any others that moved far, with the moments that VASP found in their spheres.

| Atom | From the defect (Å) | Offset x, y, z (Å) | Moved (Å) | Moment (μB) |
|---|---|---|---|---|
| Cu72 (the defect's) | 0.00 | 0.00 0.00 0.00 | 0.13 | −0.32 |
| O59 | 1.85 | 0.17 1.54 −1.01 | 0.16 | −0.03 |
| N23 | 1.91 | 0.21 −1.66 0.91 | 0.20 | 0.00 |
| O56 | 2.19 | −1.35 0.79 1.53 | 0.22 | −0.02 |
| O54 | 2.39 | −1.82 −0.69 −1.40 | 0.32 | −0.02 |
| C3 | 2.71 | 0.38 −1.62 2.13 | 0.14 | 0.02 |
| O30 | 2.86 | 2.38 −0.73 −1.41 | 0.36 | −0.09 |
| C12 | 2.97 | −0.88 1.74 2.24 | 0.11 | 0.00 |
| O55 | 3.17 | 0.03 2.57 1.86 | 0.10 | 0.00 |
| Y82 | 3.18 | −1.63 1.43 −2.33 | 0.08 | 0.01 |
| O32 | 3.20 | 2.64 0.75 1.65 | 0.22 | −0.01 |
| Y75 | 3.26 | −1.58 −2.83 −0.32 | 0.04 | 0.00 |
| Y74 | 3.30 | 2.00 1.39 −2.23 | 0.14 | 0.01 |
| Mn69 | 3.36 | 0.02 −1.56 −2.98 | 0.15 | 4.53 |

VASP's levels round the last filled one were these, in eV.

```
 spin component 1
 k-point     1 :       0.2300    0.2280   -0.4580
  band No.  band energies     occupation
    302       2.9370      1.00000
    303       3.0210      1.00000
    304       3.1612      1.00000
    305       3.2142      1.00000
    306       3.3202      1.00000
    307       3.7101      1.00000
    308       4.1701      0.00000
    309       7.0459      0.00000
    310       7.1927      0.00000
    311       7.2518      0.00000
    312       7.3001      0.00000
    313       7.3905      0.00000
 spin component 2
 k-point     1 :       0.2300    0.2280   -0.4580
  band No.  band energies     occupation
    298       2.9735      1.00000
    299       3.5772      1.00000
    300       3.6061      1.00000
    301       3.6398      1.00000
    302       3.6654      1.00000
    303       3.6886      1.00000
    304       6.9661      0.00000
    305       7.0861      0.00000
    306       7.1186      0.00000
    307       7.2032      0.00000
    308       7.2298      0.00000
    309       7.2748      0.00000
```

The mean potential at the atoms differs from the perfect cell's so that +0.064 eV is added to each, and the perfect cell's highest filled level, 3.719 eV, is taken away. The shares are from VASP's projections on the atoms.

| Spin | Band | Level (eV) | Filling | Atoms spanned | Largest shares |
|---|---|---|---|---|---|
| up | 307 | 0.05 | 1.00 | 5.1 | Mn61 32%, Cu72 29%, Mn65 6% |
| up | 308 | 0.51 | 0.00 | 4.9 | Cu72 35%, Mn61 26%, O30 10% |
| down | 303 | 0.03 | 1.00 | 7.2 | Mn62 33%, Mn70 10%, O60 7% |
| down | 304 | 3.31 | 0.00 | 10.1 | Mn71 21%, Mn63 16%, Mn67 16% |

E_defect − E_perfect = −1009.9073 − (−1015.7080) = 5.801 eV.

With the second sampling of k the same atoms gave this.

```
   1 F= -.10099455E+04 E0= -.10099455E+04  d E =-.941807E-12  mag=     3.9999
```

There the difference is −1009.9455 − (−1015.7473) = 5.802 eV. The error bar is √(0.001² + 0.006²), which is rounded to 0.01 eV.

Against the pure elements, with E_F = 0, E_f = 5.801 + (−12.920) − (−10.534) = 3.42 ± 0.01 eV. It becomes 3.42 + (−2.17) − (0.00) = 1.25 eV when fixed by the rival phases.

##### Charge −1

VASP printed this energy after each step of the relaxation, in eV, and then these last iterations.

```
   1 F= -.10045652E+04 E0= -.10045652E+04  d E =-.369726E-11  mag=     5.0000
   1 F= -.10042872E+04 E0= -.10042872E+04  d E =-.100429E+04  mag=     5.0001
   2 F= -.10049974E+04 E0= -.10049974E+04  d E =-.100500E+04  mag=     4.9998
   3 F= -.10054812E+04 E0= -.10054812E+04  d E =-.100548E+04  mag=     5.0001
   4 F= -.10050480E+04 E0= -.10050480E+04  d E =-.100505E+04  mag=     5.0000
   5 F= -.10056352E+04 E0= -.10056352E+04  d E =-.100564E+04  mag=     5.0001
   6 F= -.10054508E+04 E0= -.10054508E+04  d E =-.100545E+04  mag=     5.0000
   7 F= -.10057000E+04 E0= -.10057000E+04  d E =-.100570E+04  mag=     5.0000
   8 F= -.10056505E+04 E0= -.10056505E+04  d E =-.100565E+04  mag=     5.0000
   9 F= -.10057235E+04 E0= -.10057235E+04  d E =-.100572E+04  mag=     5.0001
  10 F= -.10056961E+04 E0= -.10056961E+04  d E =-.100570E+04  mag=     4.9999
  11 F= -.10057364E+04 E0= -.10057364E+04  d E =-.100574E+04  mag=     5.0001
  12 F= -.10057291E+04 E0= -.10057291E+04  d E =-.100573E+04  mag=     5.0000
  13 F= -.10057391E+04 E0= -.10057391E+04  d E =-.100574E+04  mag=     5.0000
  14 F= -.10057228E+04 E0= -.10057228E+04  d E =-.100572E+04  mag=     5.0000
  15 F= -.10057433E+04 E0= -.10057433E+04  d E =-.100574E+04  mag=     5.0000
  16 F= -.10057223E+04 E0= -.10057223E+04  d E =-.100572E+04  mag=     5.0000
  17 F= -.10057449E+04 E0= -.10057449E+04  d E =-.100574E+04  mag=     5.0000
  18 F= -.10057429E+04 E0= -.10057429E+04  d E =-.100574E+04  mag=     5.0000
  19 F= -.10057468E+04 E0= -.10057468E+04  d E =-.100575E+04  mag=     5.0000
  20 F= -.10057444E+04 E0= -.10057444E+04  d E =-.100574E+04  mag=     5.0000
  21 F= -.10057488E+04 E0= -.10057488E+04  d E =-.100575E+04  mag=     5.0000
  22 F= -.10057422E+04 E0= -.10057422E+04  d E =-.100574E+04  mag=     5.0000
   1 F= -.10057422E+04 E0= -.10057422E+04  d E =-.172452E-31  mag=     5.0000

       N       E                     dE             d eps       ncg     rms          rms(c)
DAV:   1    -0.100574218534E+04   -0.10057E+04   -0.31387E-04   824   0.900E-02    0.387E-02
DAV:   2    -0.100574219273E+04   -0.73908E-05   -0.20756E-04   736   0.419E-02    0.325E-02
DAV:   3    -0.100574219290E+04   -0.17671E-06   -0.41219E-05   712   0.214E-02    0.261E-02
DAV:   4    -0.100574218848E+04    0.44240E-05   -0.13862E-05   712   0.132E-02
   1 F= -.10057422E+04 E0= -.10057422E+04  d E =-.172452E-31  mag=     5.0000

  free  energy   TOTEN  =     -1005.74218848 eV
  energy  without entropy=    -1005.74218848  energy(sigma->0) =    -1005.74218848
```

At this charge every ion could keep its nominal one. It started from the perfect crystal's positions, slightly shaken. In 24 steps F fell by 1.18 eV, E0 ended at −1005.7422 eV, and the largest force ended at 0.215 eV/Å. The cell's moment is 5.00 μB, against 0.00 without the defect. The relaxation and the second sampling of k took 57 min of wall time on 16 CPU cores.

Its atoms are C 1 to 12, N 13 to 24, O 25 to 60, Mn 61 to 71, Cu 72 and Y 73 to 84. These are the relaxed atoms nearest to the defect, and any others that moved far, with the moments that VASP found in their spheres.

| Atom | From the defect (Å) | Offset x, y, z (Å) | Moved (Å) | Moment (μB) |
|---|---|---|---|---|
| Cu72 (the defect's) | 0.00 | 0.00 0.00 0.00 | 0.15 | 0.02 |
| O59 | 1.88 | 0.14 1.57 −1.01 | 0.22 | 0.01 |
| N23 | 1.89 | 0.18 −1.64 0.92 | 0.13 | 0.01 |
| O56 | 2.38 | −1.48 0.82 1.68 | 0.35 | 0.01 |
| O54 | 2.49 | −1.91 −0.66 −1.44 | 0.43 | 0.02 |
| C3 | 2.68 | 0.37 −1.58 2.14 | 0.10 | 0.02 |
| O30 | 2.83 | 2.37 −0.66 −1.39 | 0.35 | 0.00 |
| C12 | 3.05 | −0.94 1.80 2.28 | 0.17 | 0.00 |
| O55 | 3.15 | −0.03 2.57 1.81 | 0.19 | 0.00 |
| Y82 | 3.18 | −1.65 1.47 −2.29 | 0.13 | 0.01 |
| Y75 | 3.23 | −1.62 −2.77 −0.34 | 0.03 | 0.00 |
| Y74 | 3.27 | 1.96 1.41 −2.21 | 0.21 | 0.01 |
| Mn69 | 3.29 | −0.06 −1.46 −2.94 | 0.09 | 4.52 |
| O32 | 3.30 | 2.72 0.77 1.70 | 0.33 | −0.01 |

VASP's levels round the last filled one were these, in eV.

```
 spin component 1
 k-point     1 :       0.2300    0.2280   -0.4580
  band No.  band energies     occupation
    303       3.2932      1.00000
    304       3.3945      1.00000
    305       3.4958      1.00000
    306       3.5989      1.00000
    307       3.7007      1.00000
    308       4.2568      1.00000
    309       6.9948      0.00000
    310       7.1431      0.00000
    311       7.2134      0.00000
    312       7.2584      0.00000
    313       7.3636      0.00000
    314       7.4011      0.00000
 spin component 2
 k-point     1 :       0.2300    0.2280   -0.4580
  band No.  band energies     occupation
    298       3.5711      1.00000
    299       3.5811      1.00000
    300       3.6188      1.00000
    301       3.6436      1.00000
    302       3.7177      1.00000
    303       4.0964      1.00000
    304       6.8873      0.00000
    305       7.0746      0.00000
    306       7.1271      0.00000
    307       7.2142      0.00000
    308       7.2770      0.00000
    309       7.3176      0.00000
```

The mean potential at the atoms differs from the perfect cell's so that +0.044 eV is added to each, and the perfect cell's highest filled level, 3.719 eV, is taken away. The shares are from VASP's projections on the atoms.

| Spin | Band | Level (eV) | Filling | Atoms spanned | Largest shares |
|---|---|---|---|---|---|
| up | 308 | 0.58 | 1.00 | 2.6 | Cu72 60%, Mn61 7%, O54 6% |
| up | 309 | 3.32 | 0.00 | 27.6 | Mn70 8%, Mn63 7%, Mn71 7% |
| down | 303 | 0.42 | 1.00 | 1.7 | Cu72 76%, O30 4%, O54 4% |
| down | 304 | 3.21 | 0.00 | 7.4 | Mn71 24%, Mn67 22%, Mn63 16% |

VASP's potentials at the atoms were these, in eV.

```
       1 -54.6103       2 -56.8678       3 -55.0100       4 -56.6825       5 -54.5657
       6 -56.8502       7 -55.0700       8 -56.6842       9 -54.6436      10 -56.9372
      11 -55.0984      12 -56.6131      13 -67.5240      14 -67.4757      15 -67.8581
      16 -67.8685      17 -67.4913      18 -67.4418      19 -67.8963      20 -67.9048
      21 -67.5648      22 -67.5115      23 -67.9397      24 -67.9262      25 -76.0889
      26 -76.5181      27 -76.1572      28 -74.5140      29 -74.3308      30 -73.9812
      31 -76.0027      32 -75.9719      33 -76.3690      34 -74.1174      35 -74.4756
      36 -74.3251      37 -76.0528      38 -76.4796      39 -76.1381      40 -74.3289
      41 -74.3972      42 -74.0886      43 -75.9398      44 -76.0138      45 -76.3469
      46 -74.1467      47 -74.4282      48 -74.3389      49 -76.1280      50 -76.6993
      51 -76.1302      52 -74.2981      53 -74.3886      54 -74.0995      55 -75.9442
      56 -75.8096      57 -76.3455      58 -74.0895      59 -74.6119      60 -74.3432
      61 -74.8215      62 -74.9843      63 -75.4990      64 -74.8287      65 -74.7510
      66 -75.0348      67 -75.4668      68 -74.9071      69 -75.2908      70 -75.0235
      71 -75.4509      72 -70.8217      73 -40.0191      74 -39.7476      75 -39.7344
      76 -40.1592      77 -40.0766      78 -39.8327      79 -39.6978      80 -40.1738
      81 -40.0308      82 -39.7372      83 -39.6554      84 -40.1106
```

The point-charge model gives +0.130 eV for the images. Beyond 4.26 Å the 59 far atoms' potentials differ from the model's by +0.010 V, with a scatter of 0.087 V. So E_corr = 0.130 − (−1)(0.010) = +0.140 eV.

E_defect − E_perfect = −1005.7422 − (−1015.7080) = 9.966 eV.

With the second sampling of k the same atoms gave this.

```
   1 F= -.10057799E+04 E0= -.10057799E+04  d E =-.381953E-32  mag=     4.9999
```

There the difference is −1005.7799 − (−1015.7473) = 9.967 eV. The error bar is √(0.002² + 0.087² + 0.013²), which is rounded to 0.09 eV.

Against the pure elements, with E_F = 0, E_f = 9.966 + (0.140) + (−12.920) − (−10.534) + (−1)(3.779) = 3.94 ± 0.09 eV. It becomes 3.94 + (−2.17) − (0.00) = 1.78 eV when fixed by the rival phases.

##### Its transition levels

Its lowest states cross where E_F = (3.42 − (3.23))/1 = 0.19 eV, from +1 to 0 and E_F = (3.94 − (3.42))/1 = 0.53 eV, from 0 to −1.

#### The F-on-O substitute, on site O12

##### Charge +1

VASP printed this energy after each step of the relaxation, in eV, and then these last iterations.

```
   1 F= -.10172411E+04 E0= -.10172411E+04  d E =-.276275E-11  mag=    -0.0000
   1 F= -.10179850E+04 E0= -.10179850E+04  d E =-.101798E+04  mag=     0.0003
   2 F= -.10179840E+04 E0= -.10179840E+04  d E =-.101798E+04  mag=    -0.0002
   3 F= -.10179537E+04 E0= -.10179537E+04  d E =-.101795E+04  mag=     0.0001
   4 F= -.10181167E+04 E0= -.10181167E+04  d E =-.101812E+04  mag=     0.0000
   5 F= -.10182098E+04 E0= -.10182098E+04  d E =-.101821E+04  mag=    -0.0002
   6 F= -.10180795E+04 E0= -.10180795E+04  d E =-.101808E+04  mag=     0.0001
   7 F= -.10182563E+04 E0= -.10182563E+04  d E =-.101826E+04  mag=     0.0001
   8 F= -.10182276E+04 E0= -.10182276E+04  d E =-.101823E+04  mag=    -0.0000
   9 F= -.10182752E+04 E0= -.10182752E+04  d E =-.101828E+04  mag=     0.0002
  10 F= -.10182603E+04 E0= -.10182603E+04  d E =-.101826E+04  mag=    -0.0000
  11 F= -.10182758E+04 E0= -.10182758E+04  d E =-.101828E+04  mag=    -0.0000
  12 F= -.10182526E+04 E0= -.10182526E+04  d E =-.101825E+04  mag=     0.0001
  13 F= -.10182827E+04 E0= -.10182827E+04  d E =-.101828E+04  mag=     0.0000
  14 F= -.10182770E+04 E0= -.10182770E+04  d E =-.101828E+04  mag=    -0.0000
  15 F= -.10182846E+04 E0= -.10182846E+04  d E =-.101828E+04  mag=    -0.0001
  16 F= -.10182753E+04 E0= -.10182753E+04  d E =-.101828E+04  mag=     0.0002
  17 F= -.10182889E+04 E0= -.10182889E+04  d E =-.101829E+04  mag=     0.0001
  18 F= -.10182692E+04 E0= -.10182692E+04  d E =-.101827E+04  mag=    -0.0000
  19 F= -.10182903E+04 E0= -.10182903E+04  d E =-.101829E+04  mag=    -0.0000
  20 F= -.10182698E+04 E0= -.10182698E+04  d E =-.101827E+04  mag=     0.0000
  21 F= -.10182914E+04 E0= -.10182914E+04  d E =-.101829E+04  mag=    -0.0000
  22 F= -.10182888E+04 E0= -.10182888E+04  d E =-.101829E+04  mag=     0.0000
  23 F= -.10182916E+04 E0= -.10182916E+04  d E =-.101829E+04  mag=     0.0000
  24 F= -.10182873E+04 E0= -.10182873E+04  d E =-.101829E+04  mag=    -0.0001
   1 F= -.10182874E+04 E0= -.10182874E+04  d E =-.293305E-48  mag=    -0.0000

       N       E                     dE             d eps       ncg     rms          rms(c)
DAV:   1    -0.101828741738E+04   -0.10183E+04   -0.10237E-03  1216   0.143E-01    0.482E-02
DAV:   2    -0.101828741524E+04    0.21386E-05   -0.38916E-04   776   0.507E-02    0.469E-02
DAV:   3    -0.101828740436E+04    0.10882E-04   -0.79715E-05   736   0.217E-02    0.364E-02
DAV:   4    -0.101828737624E+04    0.28115E-04   -0.87216E-05   712   0.319E-02
   1 F= -.10182874E+04 E0= -.10182874E+04  d E =-.293305E-48  mag=    -0.0000

  free  energy   TOTEN  =     -1018.28737624 eV
  energy  without entropy=    -1018.28737624  energy(sigma->0) =    -1018.28737624
```

At this charge every ion could keep its nominal one. It started from the perfect crystal's positions, slightly shaken. In 26 steps F fell by 1.05 eV, E0 ended at −1018.2874 eV, and the largest force ended at 0.170 eV/Å. The cell's moment is 0.00 μB, against 0.00 without the defect. The relaxation and the second sampling of k took 53 min of wall time on 16 CPU cores.

Its atoms are C 1 to 12, N 13 to 24, O 25 to 59, F 60, Mn 61 to 72 and Y 73 to 84. These are the relaxed atoms nearest to the defect, and any others that moved far, with the moments that VASP found in their spheres.

| Atom | From the defect (Å) | Offset x, y, z (Å) | Moved (Å) | Moment (μB) |
|---|---|---|---|---|
| F60 (the defect's) | 0.00 | 0.00 0.00 0.00 | 0.08 | −0.03 |
| Mn62 | 2.26 | 1.90 0.50 1.11 | 0.21 | −4.49 |
| Mn70 | 2.32 | −1.96 0.51 1.12 | 0.21 | −4.49 |
| Mn63 | 2.33 | 1.45 −1.18 −1.40 | 0.39 | 4.57 |
| Y84 | 2.61 | −0.09 2.38 −1.06 | 0.11 | −0.01 |
| O33 | 2.81 | 1.68 0.84 −2.09 | 0.07 | 0.00 |
| O57 | 2.82 | −1.76 0.81 −2.04 | 0.12 | 0.01 |
| O29 | 2.83 | 1.67 2.26 0.28 | 0.04 | −0.02 |
| O53 | 2.92 | −1.83 2.26 0.29 | 0.07 | −0.02 |
| Y77 | 2.96 | −0.11 −2.56 1.49 | 0.06 | 0.01 |
| O34 | 2.97 | 1.70 −2.43 0.16 | 0.08 | 0.03 |
| O58 | 3.02 | −1.87 −2.37 0.09 | 0.02 | 0.03 |
| Mn71 | 3.04 | −2.50 −1.08 −1.34 | 0.01 | 4.51 |
| N13 | 3.09 | 1.61 −0.99 2.45 | 0.03 | 0.03 |

VASP's levels round the last filled one were these, in eV.

```
 spin component 1
 k-point     1 :       0.2300    0.2280   -0.4580
  band No.  band energies     occupation
    301       2.9296      1.00000
    302       2.9472      1.00000
    303       2.9862      1.00000
    304       3.4310      1.00000
    305       3.4694      1.00000
    306       3.4874      1.00000
    307       6.9118      0.00000
    308       7.1061      0.00000
    309       7.2277      0.00000
    310       7.2493      0.00000
    311       7.3388      0.00000
    312       7.3569      0.00000
 spin component 2
 k-point     1 :       0.2300    0.2280   -0.4580
  band No.  band energies     occupation
    301       3.2215      1.00000
    302       3.4018      1.00000
    303       3.5682      1.00000
    304       3.5928      1.00000
    305       3.6198      1.00000
    306       3.7440      1.00000
    307       6.8596      0.00000
    308       7.0860      0.00000
    309       7.1911      0.00000
    310       7.2721      0.00000
    311       7.3510      0.00000
    312       7.3748      0.00000
```

The mean potential at the atoms differs from the perfect cell's so that +0.004 eV is added to each, and the perfect cell's highest filled level, 3.719 eV, is taken away. The shares are from VASP's projections on the atoms.

| Spin | Band | Level (eV) | Filling | Atoms spanned | Largest shares |
|---|---|---|---|---|---|
| up | 306 | −0.23 | 1.00 | 3.6 | Mn69 50%, O28 10%, Mn61 7% |
| up | 307 | 3.20 | 0.00 | 11.3 | Mn70 22%, Mn62 16%, Mn66 7% |
| down | 306 | 0.03 | 1.00 | 7.9 | Mn72 25%, Mn68 21%, Mn64 11% |
| down | 307 | 3.14 | 0.00 | 4.4 | Mn63 40%, Mn67 25%, C7 4% |

VASP's potentials at the atoms were these, in eV.

```
       1 -54.4938       2 -56.8292       3 -54.9029       4 -56.6779       5 -54.4676
       6 -56.7921       7 -55.1041       8 -56.6372       9 -54.5479      10 -56.7662
      11 -55.0198      12 -56.5763      13 -67.4180      14 -67.3757      15 -67.8739
      16 -67.7271      17 -67.3946      18 -67.3567      19 -67.8006      20 -68.0091
      21 -67.4775      22 -67.4220      23 -67.7245      24 -67.8881      25 -76.0429
      26 -76.5083      27 -76.0388      28 -74.2626      29 -74.4016      30 -74.0708
      31 -75.9954      32 -76.0035      33 -76.3340      34 -74.0388      35 -74.4593
      36 -74.3545      37 -76.0016      38 -76.4999      39 -76.1230      40 -74.2867
      41 -74.2830      42 -74.0870      43 -75.9359      44 -75.9427      45 -76.3639
      46 -74.1241      47 -74.4638      48 -74.3440      49 -75.9911      50 -76.4704
      51 -76.0711      52 -74.2687      53 -74.3746      54 -74.0638      55 -75.9171
      56 -75.8905      57 -76.2981      58 -74.0551      59 -74.4337      60 -80.6716
      61 -74.9140      62 -75.3756      63 -75.7054      64 -74.9833      65 -74.9528
      66 -75.0080      67 -75.4330      68 -74.9628      69 -74.9102      70 -75.4262
      71 -75.3805      72 -74.9399      73 -39.9764      74 -39.7055      75 -39.5700
      76 -40.1373      77 -39.8614      78 -39.7735      79 -39.5591      80 -40.0640
      81 -39.9046      82 -39.7049      83 -39.5580      84 -40.1815
```

The point-charge model gives +0.130 eV for the images. Beyond 4.26 Å the 60 far atoms' potentials differ from the model's by +0.017 V, with a scatter of 0.056 V. So E_corr = 0.130 − (+1)(0.017) = +0.112 eV.

E_defect − E_perfect = −1018.2874 − (−1015.7080) = −2.579 eV.

With the second sampling of k the same atoms gave this.

```
   1 F= -.10183231E+04 E0= -.10183231E+04  d E =-.436393E-16  mag=     0.0000
```

There the difference is −1018.3231 − (−1015.7473) = −2.576 eV. The error bar is √(0.004² + 0.056² + 0.010²), which is rounded to 0.06 eV.

Against the pure elements, with E_F = 0, E_f = −2.579 + (0.112) + (−5.676) − (−2.857) + (+1)(3.779) = −1.51 ± 0.06 eV. It becomes −1.51 + (−2.69) − (−4.10) = −0.10 eV when fixed by the rival phases.

##### Charge 0

VASP printed this energy after each step of the relaxation, in eV, and then these last iterations.

```
   1 F= -.97570987E+03 E0= -.97570987E+03  d E =-.296886E-17  mag=    -1.0001
   1 F= -.10025141E+04 E0= -.10025141E+04  d E =-.100251E+04  mag=   -18.9997
   2 F= -.10042511E+04 E0= -.10042511E+04  d E =-.100425E+04  mag=   -19.0004
   3 F= -.10059250E+04 E0= -.10059250E+04  d E =-.100593E+04  mag=   -19.0005
   4 F= -.10081671E+04 E0= -.10081671E+04  d E =-.100817E+04  mag=   -19.0009
   5 F= -.10088097E+04 E0= -.10088097E+04  d E =-.100881E+04  mag=   -19.0003
   6 F= -.10086351E+04 E0= -.10086351E+04  d E =-.100864E+04  mag=   -18.9993
   7 F= -.10098162E+04 E0= -.10098162E+04  d E =-.100982E+04  mag=   -19.0001
   8 F= -.10105238E+04 E0= -.10105238E+04  d E =-.101052E+04  mag=   -18.9997
   9 F= -.10084890E+04 E0= -.10084890E+04  d E =-.100849E+04  mag=   -19.0002
  10 F= -.10108319E+04 E0= -.10108319E+04  d E =-.101083E+04  mag=   -18.9995
  11 F= -.10090801E+04 E0= -.10090801E+04  d E =-.100908E+04  mag=   -18.9993
  12 F= -.10109550E+04 E0= -.10109550E+04  d E =-.101095E+04  mag=   -18.9997
  13 F= -.10085581E+04 E0= -.10085581E+04  d E =-.100856E+04  mag=   -19.0004
  14 F= -.10109531E+04 E0= -.10109531E+04  d E =-.101095E+04  mag=   -19.0001
  15 F= -.10096625E+04 E0= -.10096625E+04  d E =-.100966E+04  mag=   -19.0003
  16 F= -.10110983E+04 E0= -.10110983E+04  d E =-.101110E+04  mag=   -19.0001
  17 F= -.10104244E+04 E0= -.10104244E+04  d E =-.101042E+04  mag=   -19.0000
  18 F= -.10111911E+04 E0= -.10111911E+04  d E =-.101119E+04  mag=   -19.0003
  19 F= -.10107923E+04 E0= -.10107923E+04  d E =-.101079E+04  mag=   -18.9997
  20 F= -.10112399E+04 E0= -.10112399E+04  d E =-.101124E+04  mag=   -18.9998
  21 F= -.10110078E+04 E0= -.10110078E+04  d E =-.101101E+04  mag=   -19.0003
  22 F= -.10112799E+04 E0= -.10112799E+04  d E =-.101128E+04  mag=   -19.0001
  23 F= -.10111072E+04 E0= -.10111072E+04  d E =-.101111E+04  mag=   -18.9998
  24 F= -.10112851E+04 E0= -.10112851E+04  d E =-.101129E+04  mag=   -18.9998
  25 F= -.10111429E+04 E0= -.10111429E+04  d E =-.101114E+04  mag=   -19.0000
  26 F= -.10113066E+04 E0= -.10113066E+04  d E =-.101131E+04  mag=   -19.0001
  27 F= -.10111346E+04 E0= -.10111346E+04  d E =-.101113E+04  mag=   -19.0000
  28 F= -.10113260E+04 E0= -.10113260E+04  d E =-.101133E+04  mag=   -19.0000
  29 F= -.10112272E+04 E0= -.10112272E+04  d E =-.101123E+04  mag=   -19.0001
  30 F= -.10113258E+04 E0= -.10113258E+04  d E =-.101133E+04  mag=   -19.0002
  31 F= -.10112932E+04 E0= -.10112932E+04  d E =-.101129E+04  mag=   -19.0000
  32 F= -.10113346E+04 E0= -.10113346E+04  d E =-.101133E+04  mag=   -19.0000
  33 F= -.10112836E+04 E0= -.10112836E+04  d E =-.101128E+04  mag=   -19.0001
  34 F= -.10113321E+04 E0= -.10113321E+04  d E =-.101133E+04  mag=   -19.0000
  35 F= -.10112755E+04 E0= -.10112755E+04  d E =-.101128E+04  mag=   -19.0000
  36 F= -.10113269E+04 E0= -.10113269E+04  d E =-.101133E+04  mag=   -19.0000
  37 F= -.10112790E+04 E0= -.10112790E+04  d E =-.101128E+04  mag=   -19.0000
  38 F= -.10113414E+04 E0= -.10113414E+04  d E =-.101134E+04  mag=   -19.0000
  39 F= -.10112786E+04 E0= -.10112786E+04  d E =-.101128E+04  mag=   -19.0001
  40 F= -.10113405E+04 E0= -.10113405E+04  d E =-.101134E+04  mag=   -19.0001
  41 F= -.10113101E+04 E0= -.10113101E+04  d E =-.101131E+04  mag=   -19.0000
  42 F= -.10113485E+04 E0= -.10113485E+04  d E =-.101135E+04  mag=   -19.0000
  43 F= -.10113229E+04 E0= -.10113229E+04  d E =-.101132E+04  mag=   -18.9999
  44 F= -.10113522E+04 E0= -.10113522E+04  d E =-.101135E+04  mag=   -18.9999
  45 F= -.10113265E+04 E0= -.10113265E+04  d E =-.101133E+04  mag=   -19.0000
  46 F= -.10113509E+04 E0= -.10113509E+04  d E =-.101135E+04  mag=   -19.0000
  47 F= -.10113324E+04 E0= -.10113324E+04  d E =-.101133E+04  mag=   -19.0000
  48 F= -.10113167E+04 E0= -.10113167E+04  d E =-.101132E+04  mag=   -19.0000
  49 F= -.10112393E+04 E0= -.10112393E+04  d E =-.101124E+04  mag=   -19.0000
   1 F= -.10113168E+04 E0= -.10113168E+04  d E =-.415717E-60  mag=   -19.0000
   1 F= -.10113538E+04 E0= -.10113538E+04  d E =-.100125E-37  mag=   -19.0000
   1 F= -.10114772E+04 E0= -.10114772E+04  d E =-.134083E-43  mag=     0.9999
   1 F= -.10114374E+04 E0= -.10114374E+04  d E =-.101144E+04  mag=     1.0007
   2 F= -.10115493E+04 E0= -.10115493E+04  d E =-.101155E+04  mag=     1.0002
   3 F= -.10116674E+04 E0= -.10116674E+04  d E =-.101167E+04  mag=     1.0001
   4 F= -.10117436E+04 E0= -.10117436E+04  d E =-.101174E+04  mag=     1.0000
   5 F= -.10117660E+04 E0= -.10117660E+04  d E =-.101177E+04  mag=     1.0002
   6 F= -.10117462E+04 E0= -.10117462E+04  d E =-.101175E+04  mag=     0.9999
   7 F= -.10117976E+04 E0= -.10117976E+04  d E =-.101180E+04  mag=     1.0000
   8 F= -.10117679E+04 E0= -.10117679E+04  d E =-.101177E+04  mag=     1.0000
   9 F= -.10118543E+04 E0= -.10118543E+04  d E =-.101185E+04  mag=     0.9999
  10 F= -.10117392E+04 E0= -.10117392E+04  d E =-.101174E+04  mag=     1.0002
  11 F= -.10119023E+04 E0= -.10119023E+04  d E =-.101190E+04  mag=     0.9999
  12 F= -.10119152E+04 E0= -.10119152E+04  d E =-.101192E+04  mag=     0.9998
  13 F= -.10119106E+04 E0= -.10119106E+04  d E =-.101191E+04  mag=     1.0001
  14 F= -.10119169E+04 E0= -.10119169E+04  d E =-.101192E+04  mag=     0.9999
  15 F= -.10119137E+04 E0= -.10119137E+04  d E =-.101191E+04  mag=     0.9999
  16 F= -.10119203E+04 E0= -.10119203E+04  d E =-.101192E+04  mag=     0.9999
  17 F= -.10119082E+04 E0= -.10119082E+04  d E =-.101191E+04  mag=     0.9999
  18 F= -.10119204E+04 E0= -.10119204E+04  d E =-.101192E+04  mag=     1.0000
  19 F= -.10118843E+04 E0= -.10118843E+04  d E =-.101188E+04  mag=     1.0000
   1 F= -.10119204E+04 E0= -.10119204E+04  d E =-.182942E-48  mag=     1.0000

       N       E                     dE             d eps       ncg     rms          rms(c)
...
DAV:  10    -0.101192478697E+04    0.48132E-03   -0.33740E-02  1368   0.454E-01    0.423E-01
DAV:  11    -0.101192349811E+04    0.12889E-02   -0.55730E-03  1640   0.185E-01    0.315E-01
DAV:  12    -0.101192178497E+04    0.17131E-02   -0.27890E-03  1672   0.203E-01    0.167E-01
DAV:  13    -0.101192071396E+04    0.10710E-02   -0.30021E-03  1480   0.211E-01    0.123E-01
DAV:  14    -0.101192038062E+04    0.33334E-03   -0.29310E-03  1392   0.166E-01    0.990E-02
DAV:  15    -0.101192044365E+04   -0.63027E-04   -0.89680E-04  1184   0.731E-02
   1 F= -.10119204E+04 E0= -.10119204E+04  d E =-.182942E-48  mag=     1.0000

  free  energy   TOTEN  =     -1011.92044365 eV
  energy  without entropy=    -1011.92044365  energy(sigma->0) =    -1011.92044365
```

It has 1 electron more than the nominal charges would give. It started from PET-MAD's structure, with the bonds round one or two ions bent to hold the extra charge, slightly shaken. In 73 steps F fell by 36.21 eV, E0 ended at −1011.9204 eV, and the largest force ended at 0.296 eV/Å. The cell's moment is 1.00 μB, against 0.00 without the defect. The last 21 of those steps, a run of their own, and the second sampling of k took 49 min of wall time on 16 CPU cores.

Its atoms are C 1 to 12, N 13 to 24, O 25 to 59, F 60, Mn 61 to 72 and Y 73 to 84. These are the relaxed atoms nearest to the defect, and any others that moved far, with the moments that VASP found in their spheres.

| Atom | From the defect (Å) | Offset x, y, z (Å) | Moved (Å) | Moment (μB) |
|---|---|---|---|---|
| F60 (the defect's) | 0.00 | 0.00 0.00 0.00 | 1.16 | 0.06 |
| Mn63 | 2.12 | 1.86 −1.00 −0.17 | 0.44 | 4.58 |
| Mn71 | 2.21 | −2.02 −0.89 −0.14 | 0.16 | 4.54 |
| Y84 | 2.43 | 0.23 2.42 0.04 | 0.12 | 0.00 |
| O57 | 2.49 | −1.90 1.14 −1.14 | 0.49 | 0.01 |
| O33 | 2.63 | 2.22 1.00 −1.00 | 0.15 | 0.01 |
| C12 | 2.72 | −1.22 0.96 −2.24 | 0.23 | −0.01 |
| Mn70 | 2.89 | −1.49 0.65 2.39 | 0.27 | −4.36 |
| N16 | 2.94 | 0.43 −2.73 −1.01 | 0.16 | 0.00 |
| O58 | 3.04 | −1.53 −2.30 1.27 | 0.06 | 0.03 |
| O55 | 3.06 | −0.25 1.79 −2.47 | 0.16 | 0.00 |
| O53 | 3.10 | −1.45 2.34 1.43 | 0.12 | −0.01 |
| Mn62 | 3.21 | 2.09 0.63 2.36 | 0.23 | −4.29 |
| O56 | 3.35 | −1.51 −0.03 −2.99 | 0.23 | −0.02 |
| O43 | 5.22 | −4.07 1.65 −2.82 | 0.35 | 0.00 |

VASP's levels round the last filled one were these, in eV.

```
 spin component 1
 k-point     1 :       0.2300    0.2280   -0.4580
  band No.  band energies     occupation
    302       2.9359      1.00000
    303       3.0913      1.00000
    304       3.3804      1.00000
    305       3.4048      1.00000
    306       3.4203      1.00000
    307       5.1727      1.00000
    308       6.8973      0.00000
    309       7.1005      0.00000
    310       7.1988      0.00000
    311       7.2490      0.00000
    312       7.3031      0.00000
    313       7.3879      0.00000
 spin component 2
 k-point     1 :       0.2300    0.2280   -0.4580
  band No.  band energies     occupation
    301       3.3308      1.00000
    302       3.4360      1.00000
    303       3.5317      1.00000
    304       3.5803      1.00000
    305       3.6786      1.00000
    306       3.7311      1.00000
    307       6.7771      0.00000
    308       7.0443      0.00000
    309       7.1834      0.00000
    310       7.3050      0.00000
    311       7.3635      0.00000
    312       7.3980      0.00000
```

The mean potential at the atoms differs from the perfect cell's so that +0.010 eV is added to each, and the perfect cell's highest filled level, 3.719 eV, is taken away. The shares are from VASP's projections on the atoms.

| Spin | Band | Level (eV) | Filling | Atoms spanned | Largest shares |
|---|---|---|---|---|---|
| up | 307 | 1.46 | 1.00 | 5.6 | Mn62 33%, Mn70 24%, Y77 9% |
| up | 308 | 3.19 | 0.00 | 6.5 | Mn62 29%, Mn70 23%, Mn66 11% |
| down | 306 | 0.02 | 1.00 | 11.8 | Mn72 19%, Mn66 14%, Mn70 13% |
| down | 307 | 3.07 | 0.00 | 11.4 | Mn63 21%, Y77 13%, Mn62 11% |

E_defect − E_perfect = −1011.9204 − (−1015.7080) = 3.788 eV.

With the second sampling of k the same atoms gave this.

```
   1 F= -.10119510E+04 E0= -.10119510E+04  d E =-.861405E-14  mag=     1.0000
```

There the difference is −1011.9510 − (−1015.7473) = 3.796 eV. The error bar is √(0.009² + 0.006²), which is rounded to 0.01 eV.

Against the pure elements, with E_F = 0, E_f = 3.788 + (−5.676) − (−2.857) = 0.97 ± 0.01 eV. It becomes 0.97 + (−2.69) − (−4.10) = 2.38 eV when fixed by the rival phases.

##### Charge −1

VASP printed this energy after each step of the relaxation, in eV, and then these last iterations.

```
   1 F= -.10050872E+04 E0= -.10050872E+04  d E =-.111289E-06  mag=     0.0000
   1 F= -.10053765E+04 E0= -.10053765E+04  d E =-.100538E+04  mag=     0.0013
   2 F= -.10053881E+04 E0= -.10053881E+04  d E =-.100539E+04  mag=    -0.0006
   3 F= -.10052085E+04 E0= -.10052085E+04  d E =-.100521E+04  mag=     0.0026
   4 F= -.10056222E+04 E0= -.10056222E+04  d E =-.100562E+04  mag=    -0.0014
   5 F= -.10054454E+04 E0= -.10054454E+04  d E =-.100545E+04  mag=    -0.0010
   6 F= -.10057606E+04 E0= -.10057606E+04  d E =-.100576E+04  mag=    -0.0005
   7 F= -.10058116E+04 E0= -.10058116E+04  d E =-.100581E+04  mag=     0.0004
   8 F= -.10058157E+04 E0= -.10058157E+04  d E =-.100582E+04  mag=     0.0002
   9 F= -.10058167E+04 E0= -.10058167E+04  d E =-.100582E+04  mag=     0.0002
  10 F= -.10058302E+04 E0= -.10058302E+04  d E =-.100583E+04  mag=     0.0007
  11 F= -.10057806E+04 E0= -.10057806E+04  d E =-.100578E+04  mag=    -0.0002
  12 F= -.10059087E+04 E0= -.10059087E+04  d E =-.100591E+04  mag=     0.0001
  13 F= -.10058561E+04 E0= -.10058561E+04  d E =-.100586E+04  mag=    -0.0002
  14 F= -.10059377E+04 E0= -.10059377E+04  d E =-.100594E+04  mag=     0.0005
  15 F= -.10059492E+04 E0= -.10059492E+04  d E =-.100595E+04  mag=    -0.0001
  16 F= -.10059417E+04 E0= -.10059417E+04  d E =-.100594E+04  mag=    -0.0001
  17 F= -.10059696E+04 E0= -.10059696E+04  d E =-.100597E+04  mag=    -0.0005
  18 F= -.10059621E+04 E0= -.10059621E+04  d E =-.100596E+04  mag=    -0.0009
  19 F= -.10059953E+04 E0= -.10059953E+04  d E =-.100600E+04  mag=     0.0001
  20 F= -.10059665E+04 E0= -.10059665E+04  d E =-.100597E+04  mag=     0.0000
  21 F= -.10060302E+04 E0= -.10060302E+04  d E =-.100603E+04  mag=     0.0001
  22 F= -.10060350E+04 E0= -.10060350E+04  d E =-.100604E+04  mag=     0.0003
  23 F= -.10060477E+04 E0= -.10060477E+04  d E =-.100605E+04  mag=     0.0002
  24 F= -.10060487E+04 E0= -.10060487E+04  d E =-.100605E+04  mag=     0.0006
  25 F= -.10060615E+04 E0= -.10060615E+04  d E =-.100606E+04  mag=    -0.0000
  26 F= -.10060559E+04 E0= -.10060559E+04  d E =-.100606E+04  mag=    -0.0001
  27 F= -.10060661E+04 E0= -.10060661E+04  d E =-.100607E+04  mag=     0.0000
  28 F= -.10060329E+04 E0= -.10060329E+04  d E =-.100603E+04  mag=     0.0001
  29 F= -.10060842E+04 E0= -.10060842E+04  d E =-.100608E+04  mag=     0.0000
  30 F= -.10060668E+04 E0= -.10060668E+04  d E =-.100607E+04  mag=     0.0001
  31 F= -.10060897E+04 E0= -.10060897E+04  d E =-.100609E+04  mag=     0.0001
  32 F= -.10060666E+04 E0= -.10060666E+04  d E =-.100607E+04  mag=    -0.0001
  33 F= -.10060961E+04 E0= -.10060961E+04  d E =-.100610E+04  mag=    -0.0001
  34 F= -.10060867E+04 E0= -.10060867E+04  d E =-.100609E+04  mag=    -0.0001
  35 F= -.10060985E+04 E0= -.10060985E+04  d E =-.100610E+04  mag=    -0.0001
  36 F= -.10060851E+04 E0= -.10060851E+04  d E =-.100609E+04  mag=    -0.0001
  37 F= -.10060998E+04 E0= -.10060998E+04  d E =-.100610E+04  mag=    -0.0000
  38 F= -.10060847E+04 E0= -.10060847E+04  d E =-.100608E+04  mag=     0.0000
  39 F= -.10061019E+04 E0= -.10061019E+04  d E =-.100610E+04  mag=     0.0000
  40 F= -.10060901E+04 E0= -.10060901E+04  d E =-.100609E+04  mag=     0.0000
   1 F= -.10060902E+04 E0= -.10060902E+04  d E =-.153276E-33  mag=     0.0000

       N       E                     dE             d eps       ncg     rms          rms(c)
DAV:   1    -0.100609014844E+04   -0.10061E+04   -0.40593E-04   872   0.923E-02    0.343E-02
DAV:   2    -0.100609015904E+04   -0.10603E-04   -0.24029E-04   752   0.404E-02    0.369E-02
DAV:   3    -0.100609015257E+04    0.64676E-05   -0.39421E-05   712   0.146E-02    0.305E-02
DAV:   4    -0.100609015031E+04    0.22666E-05   -0.11421E-05   688   0.827E-03
   1 F= -.10060902E+04 E0= -.10060902E+04  d E =-.153276E-33  mag=     0.0000

  free  energy   TOTEN  =     -1006.09015031 eV
  energy  without entropy=    -1006.09015031  energy(sigma->0) =    -1006.09015031
```

It has 2 electrons more than the nominal charges would give. It started from the neutral state's atoms. In 42 steps F fell by 1.00 eV, E0 ended at −1006.0901 eV, and the largest force ended at 0.191 eV/Å. The cell's moment is 0.00 μB, against 0.00 without the defect. The relaxation and the second sampling of k took 147 min of wall time on 16 CPU cores.

Its atoms are C 1 to 12, N 13 to 24, O 25 to 59, F 60, Mn 61 to 72 and Y 73 to 84. These are the relaxed atoms nearest to the defect, and any others that moved far, with the moments that VASP found in their spheres.

| Atom | From the defect (Å) | Offset x, y, z (Å) | Moved (Å) | Moment (μB) |
|---|---|---|---|---|
| F60 (the defect's) | 0.00 | 0.00 0.00 0.00 | 2.70 | 0.05 |
| Mn63 | 2.05 | 1.62 −0.31 1.21 | 0.28 | 4.52 |
| Mn71 | 2.06 | −1.70 −0.24 1.15 | 0.02 | 4.49 |
| C12 | 2.27 | −0.88 1.84 −1.00 | 0.45 | −0.01 |
| O57 | 2.46 | −1.53 1.92 0.12 | 0.62 | 0.01 |
| C3 | 2.47 | 0.70 −2.19 −0.91 | 0.23 | 0.00 |
| N16 | 2.58 | 0.97 −2.38 0.26 | 0.50 | 0.00 |
| O56 | 2.62 | −1.33 1.12 −1.96 | 0.83 | −0.03 |
| O55 | 2.77 | 0.22 2.53 −1.12 | 0.19 | 0.00 |
| Mn72 | 2.87 | 0.22 −0.10 −2.86 | 0.33 | −4.54 |
| N23 | 2.93 | 0.42 −2.00 −2.10 | 0.09 | 0.02 |
| O33 | 3.00 | 2.54 1.57 0.38 | 0.07 | 0.01 |
| O32 | 3.06 | 2.54 0.55 −1.62 | 0.13 | −0.02 |
| O58 | 3.20 | −1.01 −1.60 2.58 | 0.08 | 0.03 |
| Mn70 | 3.62 | −0.73 1.19 3.34 | 0.33 | −4.47 |
| O43 | 4.77 | −3.90 2.18 −1.68 | 0.72 | −0.01 |
| C8 | 4.79 | −4.49 1.34 −0.96 | 0.38 | 0.00 |
| O44 | 5.14 | −4.93 0.22 −1.45 | 0.49 | −0.02 |

VASP's levels round the last filled one were these, in eV.

```
 spin component 1
 k-point     1 :       0.2300    0.2280   -0.4580
  band No.  band energies     occupation
    302       2.9421      1.00000
    303       3.1577      1.00000
    304       3.3117      1.00000
    305       3.3417      1.00000
    306       3.5035      1.00000
    307       4.5656      1.00000
    308       6.6586      0.00000
    309       6.9602      0.00000
    310       7.0819      0.00000
    311       7.2305      0.00000
    312       7.3028      0.00000
    313       7.3476      0.00000
 spin component 2
 k-point     1 :       0.2300    0.2280   -0.4580
  band No.  band energies     occupation
    302       3.2516      1.00000
    303       3.3630      1.00000
    304       3.3773      1.00000
    305       3.5651      1.00000
    306       3.7947      1.00000
    307       4.7658      1.00000
    308       7.0030      0.00000
    309       7.0894      0.00000
    310       7.1806      0.00000
    311       7.2776      0.00000
    312       7.3084      0.00000
    313       7.3997      0.00000
```

The mean potential at the atoms differs from the perfect cell's so that +0.010 eV is added to each, and the perfect cell's highest filled level, 3.719 eV, is taken away. The shares are from VASP's projections on the atoms.

| Spin | Band | Level (eV) | Filling | Atoms spanned | Largest shares |
|---|---|---|---|---|---|
| up | 307 | 0.86 | 1.00 | 8.3 | Mn63 21%, Mn62 18%, Mn70 17% |
| up | 308 | 2.95 | 0.00 | 6 | Mn70 30%, Mn62 17%, Y84 16% |
| down | 307 | 1.06 | 1.00 | 9.8 | Mn62 20%, Mn70 17%, Mn63 13% |
| down | 308 | 3.29 | 0.00 | 10.3 | Mn71 22%, Mn63 19%, Mn67 7% |

VASP's potentials at the atoms were these, in eV.

```
       1 -54.5096       2 -57.0304       3 -54.7667       4 -56.5494       5 -54.5674
       6 -56.9152       7 -55.0183       8 -56.6111       9 -54.5304      10 -56.8824
      11 -55.1232      12 -56.6084      13 -67.4173      14 -67.4170      15 -67.8447
      16 -67.4288      17 -67.4604      18 -67.4596      19 -67.9046      20 -67.8216
      21 -67.4118      22 -67.4536      23 -67.6131      24 -67.9292      25 -76.1882
      26 -76.7026      27 -76.1252      28 -74.4936      29 -74.3619      30 -74.0300
      31 -75.8591      32 -75.8400      33 -76.1294      34 -74.0666      35 -74.5524
      36 -74.1848      37 -76.0979      38 -76.5790      39 -76.3288      40 -74.4119
      41 -74.1793      42 -74.1328      43 -75.8433      44 -75.8917      45 -76.2331
      46 -74.2183      47 -74.5188      48 -74.1652      49 -76.0674      50 -76.6519
      51 -76.2014      52 -74.4327      53 -74.3136      54 -74.1245      55 -75.8451
      56 -75.8698      57 -75.9884      58 -74.0760      59 -74.5431      60 -79.7845
      61 -74.9551      62 -75.0663      63 -75.3880      64 -74.9667      65 -75.1033
      66 -74.8249      67 -75.2923      68 -75.2411      69 -75.0878      70 -75.2087
      71 -75.1376      72 -75.2726      73 -40.1262      74 -39.7755      75 -39.7092
      76 -40.0537      77 -39.8122      78 -39.8415      79 -39.6957      80 -39.5709
      81 -40.0562      82 -39.8517      83 -39.8467      84 -40.1980
```

The point-charge model gives +0.130 eV for the images. Beyond 4.26 Å the 62 far atoms' potentials differ from the model's by −0.031 V, with a scatter of 0.106 V. So E_corr = 0.130 − (−1)(−0.031) = +0.098 eV.

E_defect − E_perfect = −1006.0901 − (−1015.7080) = 9.618 eV.

With the second sampling of k the same atoms gave this.

```
   1 F= -.10061125E+04 E0= -.10061125E+04  d E =-.114280E-54  mag=    -0.0000
```

There the difference is −1006.1125 − (−1015.7473) = 9.635 eV. The error bar is √(0.017² + 0.106² + 0.018²), which is rounded to 0.11 eV.

Against the pure elements, with E_F = 0, E_f = 9.618 + (0.098) + (−5.676) − (−2.857) + (−1)(3.779) = 3.12 ± 0.11 eV. It becomes 3.12 + (−2.69) − (−4.10) = 4.52 eV when fixed by the rival phases.

##### Its transition levels

Its lowest states cross where E_F = (3.12 − (−1.51))/2 = 2.31 eV, from +1 to −1.

#### The Zr-on-Y substitute, on site Y2

##### Charge +1

VASP printed this energy after each step of the relaxation, in eV, and then these last iterations.

```
   1 F= -.10211443E+04 E0= -.10211443E+04  d E =-.159107E-14  mag=    -0.0000
   1 F= -.10209725E+04 E0= -.10209725E+04  d E =-.102097E+04  mag=     0.0007
   2 F= -.10216914E+04 E0= -.10216914E+04  d E =-.102169E+04  mag=     0.0000
   3 F= -.10218514E+04 E0= -.10218514E+04  d E =-.102185E+04  mag=    -0.0001
   4 F= -.10219049E+04 E0= -.10219049E+04  d E =-.102190E+04  mag=    -0.0001
   5 F= -.10218255E+04 E0= -.10218255E+04  d E =-.102183E+04  mag=     0.0002
   6 F= -.10221261E+04 E0= -.10221261E+04  d E =-.102213E+04  mag=    -0.0000
   7 F= -.10220022E+04 E0= -.10220022E+04  d E =-.102200E+04  mag=    -0.0002
   8 F= -.10222092E+04 E0= -.10222092E+04  d E =-.102221E+04  mag=    -0.0001
   9 F= -.10221320E+04 E0= -.10221320E+04  d E =-.102213E+04  mag=    -0.0004
  10 F= -.10222445E+04 E0= -.10222445E+04  d E =-.102224E+04  mag=    -0.0001
  11 F= -.10222094E+04 E0= -.10222094E+04  d E =-.102221E+04  mag=    -0.0001
  12 F= -.10222520E+04 E0= -.10222520E+04  d E =-.102225E+04  mag=     0.0001
  13 F= -.10222482E+04 E0= -.10222482E+04  d E =-.102225E+04  mag=    -0.0001
  14 F= -.10222564E+04 E0= -.10222564E+04  d E =-.102226E+04  mag=     0.0001
  15 F= -.10222483E+04 E0= -.10222483E+04  d E =-.102225E+04  mag=    -0.0000
  16 F= -.10222532E+04 E0= -.10222532E+04  d E =-.102225E+04  mag=    -0.0001
  17 F= -.10222449E+04 E0= -.10222449E+04  d E =-.102224E+04  mag=     0.0000
  18 F= -.10222597E+04 E0= -.10222597E+04  d E =-.102226E+04  mag=     0.0000
  19 F= -.10222437E+04 E0= -.10222437E+04  d E =-.102224E+04  mag=    -0.0001
  20 F= -.10222687E+04 E0= -.10222687E+04  d E =-.102227E+04  mag=     0.0000
  21 F= -.10222477E+04 E0= -.10222477E+04  d E =-.102225E+04  mag=    -0.0000
  22 F= -.10222734E+04 E0= -.10222734E+04  d E =-.102227E+04  mag=    -0.0001
  23 F= -.10222679E+04 E0= -.10222679E+04  d E =-.102227E+04  mag=    -0.0001
  24 F= -.10222751E+04 E0= -.10222751E+04  d E =-.102228E+04  mag=     0.0001
  25 F= -.10222668E+04 E0= -.10222668E+04  d E =-.102227E+04  mag=    -0.0000
  26 F= -.10222777E+04 E0= -.10222777E+04  d E =-.102228E+04  mag=     0.0001
  27 F= -.10222599E+04 E0= -.10222599E+04  d E =-.102226E+04  mag=     0.0000
  28 F= -.10222797E+04 E0= -.10222797E+04  d E =-.102228E+04  mag=     0.0001
  29 F= -.10222640E+04 E0= -.10222640E+04  d E =-.102226E+04  mag=     0.0001
  30 F= -.10222804E+04 E0= -.10222804E+04  d E =-.102228E+04  mag=     0.0000
  31 F= -.10222633E+04 E0= -.10222633E+04  d E =-.102226E+04  mag=    -0.0000
   1 F= -.10222633E+04 E0= -.10222633E+04  d E =-.573180E-14  mag=    -0.0000
   1 F= -.10222805E+04 E0= -.10222805E+04  d E =-.329470E-14  mag=    -0.0000

       N       E                     dE             d eps       ncg     rms          rms(c)
...
DAV:   8    -0.102228167351E+04    0.82001E-02   -0.16253E-02  1568   0.571E-01    0.350E-01
DAV:   9    -0.102228101222E+04    0.66129E-03   -0.16125E-02  1608   0.329E-01    0.229E-01
DAV:  10    -0.102228116518E+04   -0.15296E-03   -0.36363E-03  1320   0.132E-01    0.240E-01
DAV:  11    -0.102228094980E+04    0.21538E-03   -0.39674E-04   808   0.688E-02    0.172E-01
DAV:  12    -0.102228055363E+04    0.39617E-03   -0.21821E-03  1424   0.148E-01    0.806E-02
DAV:  13    -0.102228049133E+04    0.62303E-04   -0.65980E-04  1016   0.661E-02
   1 F= -.10222805E+04 E0= -.10222805E+04  d E =-.329470E-14  mag=    -0.0000

  free  energy   TOTEN  =     -1022.28049133 eV
  energy  without entropy=    -1022.28049133  energy(sigma->0) =    -1022.28049133
```

At this charge every ion could keep its nominal one. It started from the perfect crystal's positions, slightly shaken. In 34 steps F fell by 1.14 eV, E0 ended at −1022.2805 eV, and the largest force ended at 0.100 eV/Å. The cell's moment is 0.00 μB, against 0.00 without the defect. The relaxation and the second sampling of k took 68 min of wall time on 16 CPU cores.

Its atoms are C 1 to 12, N 13 to 24, O 25 to 60, Mn 61 to 72, Y 73 to 83 and Zr 84. These are the relaxed atoms nearest to the defect, and any others that moved far, with the moments that VASP found in their spheres.

| Atom | From the defect (Å) | Offset x, y, z (Å) | Moved (Å) | Moment (μB) |
|---|---|---|---|---|
| Zr84 (the defect's) | 0.00 | 0.00 0.00 0.00 | 0.16 | 0.01 |
| O47 | 2.03 | −1.71 0.20 1.09 | 0.09 | −0.02 |
| O59 | 2.05 | 1.73 0.21 1.08 | 0.06 | −0.02 |
| O40 | 2.11 | −0.02 2.05 0.53 | 0.10 | 0.02 |
| O54 | 2.16 | 0.12 −1.99 0.84 | 0.13 | −0.04 |
| O51 | 2.25 | −0.42 0.59 −2.13 | 0.43 | 0.00 |
| O50 | 2.34 | 1.62 −0.93 −1.42 | 0.14 | 0.01 |
| O38 | 2.38 | −1.67 −1.02 −1.35 | 0.24 | 0.01 |
| C6 | 2.74 | −1.19 −0.41 −2.43 | 0.29 | 0.00 |
| Mn72 | 3.22 | 1.84 −1.47 2.20 | 0.13 | −4.55 |
| Mn68 | 3.22 | −1.85 −1.48 2.18 | 0.06 | −4.53 |
| C10 | 3.34 | 2.09 −0.45 −2.57 | 0.13 | 0.01 |
| Mn69 | 3.44 | 1.55 −2.98 −0.71 | 0.01 | 4.54 |
| Y82 | 3.47 | 1.76 2.34 1.87 | 0.04 | 0.00 |
| O37 | 3.96 | −1.45 −0.77 −3.60 | 0.42 | 0.00 |

VASP's levels round the last filled one were these, in eV.

```
 spin component 1
 k-point     1 :       0.2300    0.2280   -0.4580
  band No.  band energies     occupation
    301       3.0946      1.00000
    302       3.1767      1.00000
    303       3.2470      1.00000
    304       3.2803      1.00000
    305       3.4146      1.00000
    306       3.4239      1.00000
    307       6.7674      0.00000
    308       7.0231      0.00000
    309       7.1900      0.00000
    310       7.2394      0.00000
    311       7.3106      0.00000
    312       7.3641      0.00000
 spin component 2
 k-point     1 :       0.2300    0.2280   -0.4580
  band No.  band energies     occupation
    301       3.4027      1.00000
    302       3.4624      1.00000
    303       3.6428      1.00000
    304       3.8592      1.00000
    305       3.9040      1.00000
    306       3.9214      1.00000
    307       6.7682      0.00000
    308       7.0609      0.00000
    309       7.1496      0.00000
    310       7.3097      0.00000
    311       7.3326      0.00000
    312       7.3851      0.00000
```

The mean potential at the atoms differs from the perfect cell's so that −0.080 eV is added to each, and the perfect cell's highest filled level, 3.719 eV, is taken away. The shares are from VASP's projections on the atoms.

| Spin | Band | Level (eV) | Filling | Atoms spanned | Largest shares |
|---|---|---|---|---|---|
| up | 306 | −0.37 | 1.00 | 5.9 | Mn65 36%, Mn69 15%, N22 7% |
| up | 307 | 2.97 | 0.00 | 2.2 | Zr84 66%, C6 4%, Mn68 3% |
| down | 305 | 0.11 | 1.00 | 6.2 | Mn66 29%, Mn62 23%, O36 8% |
| down | 306 | 0.12 | 1.00 | 5.7 | Mn62 32%, Mn66 24%, O36 8% |
| down | 307 | 2.97 | 0.00 | 2.1 | Zr84 68%, C6 4%, O47 3% |

VASP's potentials at the atoms were these, in eV.

```
       1 -54.3567       2 -56.6988       3 -54.9268       4 -56.5415       5 -54.3637
       6 -56.7515       7 -54.8811       8 -56.5217       9 -54.4032      10 -56.7731
      11 -54.8605      12 -56.4733      13 -67.2347      14 -67.2482      15 -67.7197
      16 -67.7411      17 -67.2347      18 -67.2600      19 -67.7037      20 -67.6907
      21 -67.2900      22 -67.2977      23 -67.7552      24 -67.6688      25 -75.8628
      26 -76.4512      27 -76.0788      28 -74.4052      29 -74.0805      30 -74.2188
      31 -75.8259      32 -75.8742      33 -76.1945      34 -73.8216      35 -74.5339
      36 -73.9892      37 -75.9442      38 -76.6026      39 -76.0083      40 -74.7472
      41 -74.0365      42 -74.1746      43 -75.8189      44 -75.8718      45 -76.1525
      46 -73.8006      47 -75.0933      48 -73.9601      49 -75.9293      50 -76.5502
      51 -76.1155      52 -74.4066      53 -74.0615      54 -74.4271      55 -75.7843
      56 -75.7944      57 -76.1236      58 -73.8394      59 -75.0100      60 -74.0068
      61 -75.0948      62 -74.6915      63 -75.1764      64 -75.0050      65 -74.9564
      66 -74.6862      67 -75.1420      68 -75.1021      69 -74.9483      70 -74.7283
      71 -75.0968      72 -75.1485      73 -39.7147      74 -39.9006      75 -39.7324
      76 -39.8334      77 -39.6696      78 -39.9950      79 -39.7890      80 -39.7905
      81 -39.6787      82 -39.7366      83 -39.8488      84 -85.8259
```

The point-charge model gives +0.130 eV for the images. Beyond 4.26 Å the 54 far atoms' potentials differ from the model's by −0.068 V, with a scatter of 0.047 V. So E_corr = 0.130 − (+1)(−0.068) = +0.198 eV.

E_defect − E_perfect = −1022.2805 − (−1015.7080) = −6.572 eV.

With the second sampling of k the same atoms gave this.

```
   1 F= -.10223198E+04 E0= -.10223198E+04  d E =-.230913E-25  mag=     0.0000
```

There the difference is −1022.3198 − (−1015.7473) = −6.573 eV. The error bar is √(0.000² + 0.047² + 0.004²), which is rounded to 0.05 eV.

Against the pure elements, with E_F = 0, E_f = −6.572 + (0.198) + (−20.041) − (−22.533) + (+1)(3.779) = −0.10 ± 0.05 eV. It becomes −0.10 + (−5.77) − (−6.23) = 0.36 eV when fixed by the rival phases.

##### Charge 0

VASP printed this energy after each step of the relaxation, in eV, and then these last iterations.

```
   1 F= -.10132286E+04 E0= -.10132286E+04  d E =-.279713E-14  mag=     1.0000
   1 F= -.10125271E+04 E0= -.10125271E+04  d E =-.101253E+04  mag=    -5.0000
   1 F= -.10128612E+04 E0= -.10128612E+04  d E =-.121593E-19  mag=    -5.0000
   1 F= -.10125036E+04 E0= -.10125036E+04  d E =-.158716E-24  mag=    -5.0000
   1 F= -.10132283E+04 E0= -.10132283E+04  d E =-.385673E-45  mag=    -5.0003
   1 F= -.10129045E+04 E0= -.10129045E+04  d E =-.281415E-11  mag=    -5.0000
   1 F= -.10133232E+04 E0= -.10133232E+04  d E =-.138741E-19  mag=    -5.0000
   1 F= -.10132668E+04 E0= -.10132668E+04  d E =-.350318E-60  mag=    -5.0000
   1 F= -.10133857E+04 E0= -.10133857E+04  d E =-.254645E-43  mag=    -5.0000
   1 F= -.10133311E+04 E0= -.10133311E+04  d E =-.485950E-18  mag=    -5.0000
   1 F= -.10133960E+04 E0= -.10133960E+04  d E =-.722374E-16  mag=    -5.0000
   1 F= -.10134051E+04 E0= -.10134051E+04  d E =-.327773E-66  mag=    -5.0000
   1 F= -.10134034E+04 E0= -.10134034E+04  d E =-.448576E-14  mag=    -5.0000
   1 F= -.10134086E+04 E0= -.10134086E+04  d E =-.212174E-48  mag=    -4.9991
   1 F= -.10133958E+04 E0= -.10133958E+04  d E =-.505402E-80  mag=    -5.0000
   1 F= -.10134197E+04 E0= -.10134197E+04  d E =-.248586E-64  mag=    -5.0000
   1 F= -.10133913E+04 E0= -.10133913E+04  d E =-.777668E-21  mag=    -5.0000
   1 F= -.10134324E+04 E0= -.10134324E+04  d E =-.151576E-53  mag=    -5.0000
   1 F= -.10134187E+04 E0= -.10134187E+04  d E =-.700241E-13  mag=    -5.0000
   1 F= -.10134332E+04 E0= -.10134332E+04  d E =-.919314E-11  mag=    -5.0000
   1 F= -.10134188E+04 E0= -.10134188E+04  d E =-.366871E-57  mag=    -5.0000
   1 F= -.10134356E+04 E0= -.10134356E+04  d E =-.465559E-13  mag=    -5.0000
   1 F= -.10134105E+04 E0= -.10134105E+04  d E =-.576428E-15  mag=    -5.0000
   1 F= -.10134381E+04 E0= -.10134381E+04  d E =-.127495E-11  mag=    -5.0000
   1 F= -.10134356E+04 E0= -.10134356E+04  d E =-.303797E-14  mag=    -5.0000
   1 F= -.10157147E+04 E0= -.10157147E+04  d E =-.727366E-54  mag=     0.9999
   1 F= -.10155798E+04 E0= -.10155798E+04  d E =-.101558E+04  mag=     1.0023
   2 F= -.10157563E+04 E0= -.10157563E+04  d E =-.101576E+04  mag=     1.0023
   3 F= -.10157418E+04 E0= -.10157418E+04  d E =-.101574E+04  mag=     1.0028
   4 F= -.10157610E+04 E0= -.10157610E+04  d E =-.101576E+04  mag=     0.9995
   5 F= -.10157302E+04 E0= -.10157302E+04  d E =-.101573E+04  mag=     0.9981
   6 F= -.10157783E+04 E0= -.10157783E+04  d E =-.101578E+04  mag=     0.9993
   7 F= -.10157522E+04 E0= -.10157522E+04  d E =-.101575E+04  mag=     1.0000
   8 F= -.10157804E+04 E0= -.10157804E+04  d E =-.101578E+04  mag=     1.0001
   9 F= -.10157792E+04 E0= -.10157792E+04  d E =-.101578E+04  mag=     0.9997
  10 F= -.10157827E+04 E0= -.10157827E+04  d E =-.101578E+04  mag=     1.0002
  11 F= -.10157785E+04 E0= -.10157785E+04  d E =-.101578E+04  mag=     0.9998
  12 F= -.10157853E+04 E0= -.10157853E+04  d E =-.101579E+04  mag=     1.0002
  13 F= -.10157800E+04 E0= -.10157800E+04  d E =-.101578E+04  mag=     0.9995
  14 F= -.10157859E+04 E0= -.10157859E+04  d E =-.101579E+04  mag=     0.9998
  15 F= -.10157780E+04 E0= -.10157780E+04  d E =-.101578E+04  mag=     0.9997
   1 F= -.10157780E+04 E0= -.10157780E+04  d E =-.821333E-55  mag=     1.0000

       N       E                     dE             d eps       ncg     rms          rms(c)
DAV:   1    -0.101577800044E+04   -0.10158E+04   -0.74553E-04  1112   0.109E-01    0.544E-02
DAV:   2    -0.101577799983E+04    0.60705E-06   -0.22635E-04   736   0.430E-02    0.463E-02
DAV:   3    -0.101577798047E+04    0.19362E-04   -0.63142E-05   736   0.199E-02    0.353E-02
DAV:   4    -0.101577796098E+04    0.19487E-04   -0.12747E-04   712   0.356E-02
   1 F= -.10157780E+04 E0= -.10157780E+04  d E =-.821333E-55  mag=     1.0000

  free  energy   TOTEN  =     -1015.77796098 eV
  energy  without entropy=    -1015.77796098  energy(sigma->0) =    -1015.77796098
```

It has 1 electron more than the nominal charges would give. It started from PET-MAD's structure, with the bonds round one or two ions bent to hold the extra charge, slightly shaken. In 42 steps F fell by 2.55 eV, E0 ended at −1015.7780 eV, and the largest force ended at 0.235 eV/Å. The cell's moment is 1.00 μB, against 0.00 without the defect. The last 17 of those steps, a run of their own, and the second sampling of k took 36 min of wall time on 16 CPU cores.

Its atoms are C 1 to 12, N 13 to 24, O 25 to 60, Mn 61 to 72, Y 73 to 83 and Zr 84. These are the relaxed atoms nearest to the defect, and any others that moved far, with the moments that VASP found in their spheres.

| Atom | From the defect (Å) | Offset x, y, z (Å) | Moved (Å) | Moment (μB) |
|---|---|---|---|---|
| Zr84 (the defect's) | 0.00 | 0.00 0.00 0.00 | 0.08 | 0.58 |
| O59 | 2.13 | 1.72 0.21 1.23 | 0.07 | −0.02 |
| O47 | 2.14 | −1.76 0.26 1.19 | 0.05 | −0.01 |
| O40 | 2.21 | −0.05 2.11 0.65 | 0.03 | 0.04 |
| O51 | 2.30 | −0.43 0.51 −2.21 | 0.25 | −0.01 |
| O54 | 2.31 | 0.12 −2.10 0.95 | 0.05 | −0.03 |
| O50 | 2.35 | 1.63 −1.00 −1.37 | 0.09 | 0.02 |
| O38 | 2.37 | −1.72 −1.00 −1.29 | 0.19 | 0.01 |
| C6 | 2.76 | −1.25 −0.47 −2.42 | 0.20 | 0.03 |
| Mn68 | 3.18 | −1.80 −1.49 2.16 | 0.08 | −4.51 |
| Mn72 | 3.22 | 1.76 −1.51 2.24 | 0.05 | −4.52 |
| C10 | 3.29 | 2.09 −0.47 −2.50 | 0.10 | 0.01 |
| Mn69 | 3.42 | 1.53 −3.00 −0.61 | 0.03 | 4.53 |
| Y82 | 3.48 | 1.72 2.32 1.94 | 0.01 | 0.01 |
| O37 | 3.99 | −1.54 −0.90 −3.57 | 0.33 | 0.00 |

VASP's levels round the last filled one were these, in eV.

```
 spin component 1
 k-point     1 :       0.2300    0.2280   -0.4580
  band No.  band energies     occupation
    302       3.0792      1.00000
    303       3.1554      1.00000
    304       3.3472      1.00000
    305       3.4356      1.00000
    306       3.4950      1.00000
    307       6.2613      1.00000
    308       7.1319      0.00000
    309       7.1681      0.00000
    310       7.2772      0.00000
    311       7.3214      0.00000
    312       7.4034      0.00000
    313       7.4842      0.00000
 spin component 2
 k-point     1 :       0.2300    0.2280   -0.4580
  band No.  band energies     occupation
    301       3.5904      1.00000
    302       3.6144      1.00000
    303       3.7257      1.00000
    304       3.7854      1.00000
    305       3.8173      1.00000
    306       3.8525      1.00000
    307       7.0873      0.00000
    308       7.2810      0.00000
    309       7.2934      0.00000
    310       7.4058      0.00000
    311       7.4292      0.00000
    312       7.4383      0.00000
```

The mean potential at the atoms differs from the perfect cell's so that −0.080 eV is added to each, and the perfect cell's highest filled level, 3.719 eV, is taken away. The shares are from VASP's projections on the atoms.

| Spin | Band | Level (eV) | Filling | Atoms spanned | Largest shares |
|---|---|---|---|---|---|
| up | 307 | 2.46 | 1.00 | 2 | Zr84 71%, O47 3%, Mn68 3% |
| up | 308 | 3.33 | 0.00 | 4.8 | Zr84 44%, Mn68 5%, Y74 4% |
| down | 306 | 0.05 | 1.00 | 5.4 | Mn70 39%, Mn62 13%, O53 7% |
| down | 307 | 3.29 | 0.00 | 9.4 | Mn67 22%, Mn63 18%, Mn71 15% |

E_defect − E_perfect = −1015.7780 − (−1015.7080) = −0.070 eV.

With the second sampling of k the same atoms gave this.

```
   1 F= -.10158205E+04 E0= -.10158205E+04  d E =-.101741E-18  mag=     1.0000
```

There the difference is −1015.8205 − (−1015.7473) = −0.073 eV. The error bar is √(0.003² + 0.014²), which is rounded to 0.02 eV.

Against the pure elements, with E_F = 0, E_f = −0.070 + (−20.041) − (−22.533) = 2.42 ± 0.02 eV. It becomes 2.42 + (−5.77) − (−6.23) = 2.88 eV when fixed by the rival phases.

##### Its transition levels

Its lowest states cross where E_F = (2.42 − (−0.10))/1 = 2.53 eV, from +1 to 0.

#### The H interstitial, from void 1

##### Charge +1, started as a proton on O

VASP printed this energy after each step of the relaxation, in eV, and then these last iterations.

```
   1 F= -.10207126E+04 E0= -.10207126E+04  d E =-.350714E-44  mag=    -0.0000
   1 F= -.10208409E+04 E0= -.10208409E+04  d E =-.102084E+04  mag=    -0.0001
   2 F= -.10214600E+04 E0= -.10214600E+04  d E =-.102146E+04  mag=     0.0003
   3 F= -.10210468E+04 E0= -.10210468E+04  d E =-.102105E+04  mag=    -0.0000
   4 F= -.10217939E+04 E0= -.10217939E+04  d E =-.102179E+04  mag=    -0.0000
   5 F= -.10217077E+04 E0= -.10217077E+04  d E =-.102171E+04  mag=     0.0001
   6 F= -.10220085E+04 E0= -.10220085E+04  d E =-.102201E+04  mag=    -0.0000
   7 F= -.10221897E+04 E0= -.10221897E+04  d E =-.102219E+04  mag=    -0.0000
   8 F= -.10221666E+04 E0= -.10221666E+04  d E =-.102217E+04  mag=     0.0004
   9 F= -.10222749E+04 E0= -.10222749E+04  d E =-.102227E+04  mag=     0.0003
  10 F= -.10223922E+04 E0= -.10223922E+04  d E =-.102239E+04  mag=     0.0000
  11 F= -.10225288E+04 E0= -.10225288E+04  d E =-.102253E+04  mag=     0.0001
  12 F= -.10224397E+04 E0= -.10224397E+04  d E =-.102244E+04  mag=     0.0001
  13 F= -.10226043E+04 E0= -.10226043E+04  d E =-.102260E+04  mag=    -0.0001
  14 F= -.10226560E+04 E0= -.10226560E+04  d E =-.102266E+04  mag=    -0.0000
  15 F= -.10226549E+04 E0= -.10226549E+04  d E =-.102265E+04  mag=     0.0000
  16 F= -.10226858E+04 E0= -.10226858E+04  d E =-.102269E+04  mag=    -0.0000
  17 F= -.10226522E+04 E0= -.10226522E+04  d E =-.102265E+04  mag=    -0.0000
  18 F= -.10227187E+04 E0= -.10227187E+04  d E =-.102272E+04  mag=    -0.0000
  19 F= -.10227203E+04 E0= -.10227203E+04  d E =-.102272E+04  mag=     0.0000
  20 F= -.10227321E+04 E0= -.10227321E+04  d E =-.102273E+04  mag=     0.0001
  21 F= -.10227354E+04 E0= -.10227354E+04  d E =-.102274E+04  mag=     0.0001
  22 F= -.10227415E+04 E0= -.10227415E+04  d E =-.102274E+04  mag=    -0.0000
  23 F= -.10227403E+04 E0= -.10227403E+04  d E =-.102274E+04  mag=     0.0000
  24 F= -.10227536E+04 E0= -.10227536E+04  d E =-.102275E+04  mag=     0.0000
  25 F= -.10227497E+04 E0= -.10227497E+04  d E =-.102275E+04  mag=    -0.0000
  26 F= -.10227729E+04 E0= -.10227729E+04  d E =-.102277E+04  mag=     0.0000
  27 F= -.10227889E+04 E0= -.10227889E+04  d E =-.102279E+04  mag=    -0.0000
  28 F= -.10227997E+04 E0= -.10227997E+04  d E =-.102280E+04  mag=    -0.0000
  29 F= -.10225172E+04 E0= -.10225172E+04  d E =-.102252E+04  mag=    -0.0001
  30 F= -.10229361E+04 E0= -.10229361E+04  d E =-.102294E+04  mag=    -0.0000
  31 F= -.10229335E+04 E0= -.10229335E+04  d E =-.102293E+04  mag=    -0.0000
  32 F= -.10229553E+04 E0= -.10229553E+04  d E =-.102296E+04  mag=     0.0000
  33 F= -.10229300E+04 E0= -.10229300E+04  d E =-.102293E+04  mag=    -0.0000
  34 F= -.10230787E+04 E0= -.10230787E+04  d E =-.102308E+04  mag=     0.0000
  35 F= -.10230751E+04 E0= -.10230751E+04  d E =-.102308E+04  mag=     0.0000
  36 F= -.10231254E+04 E0= -.10231254E+04  d E =-.102313E+04  mag=     0.0000
  37 F= -.10231177E+04 E0= -.10231177E+04  d E =-.102312E+04  mag=     0.0000
  38 F= -.10231896E+04 E0= -.10231896E+04  d E =-.102319E+04  mag=     0.0000
  39 F= -.10231205E+04 E0= -.10231205E+04  d E =-.102312E+04  mag=    -0.0000
  40 F= -.10232347E+04 E0= -.10232347E+04  d E =-.102323E+04  mag=    -0.0000
  41 F= -.10232625E+04 E0= -.10232625E+04  d E =-.102326E+04  mag=     0.0000
  42 F= -.10232673E+04 E0= -.10232673E+04  d E =-.102327E+04  mag=     0.0000
  43 F= -.10232788E+04 E0= -.10232788E+04  d E =-.102328E+04  mag=     0.0000
  44 F= -.10232637E+04 E0= -.10232637E+04  d E =-.102326E+04  mag=    -0.0000
  45 F= -.10232837E+04 E0= -.10232837E+04  d E =-.102328E+04  mag=    -0.0000
  46 F= -.10232666E+04 E0= -.10232666E+04  d E =-.102327E+04  mag=    -0.0000
  47 F= -.10232890E+04 E0= -.10232890E+04  d E =-.102329E+04  mag=     0.0000
  48 F= -.10232765E+04 E0= -.10232765E+04  d E =-.102328E+04  mag=     0.0000
  49 F= -.10232916E+04 E0= -.10232916E+04  d E =-.102329E+04  mag=    -0.0000
  50 F= -.10232729E+04 E0= -.10232729E+04  d E =-.102327E+04  mag=     0.0000
  51 F= -.10232935E+04 E0= -.10232935E+04  d E =-.102329E+04  mag=     0.0000
  52 F= -.10232821E+04 E0= -.10232821E+04  d E =-.102328E+04  mag=     0.0000
  53 F= -.10232934E+04 E0= -.10232934E+04  d E =-.102329E+04  mag=    -0.0000
  54 F= -.10232834E+04 E0= -.10232834E+04  d E =-.102328E+04  mag=    -0.0000
   1 F= -.10232835E+04 E0= -.10232835E+04  d E =-.581425E-52  mag=    -0.0000

       N       E                     dE             d eps       ncg     rms          rms(c)
DAV:   1    -0.102328346377E+04   -0.10233E+04   -0.53747E-04   968   0.121E-01    0.366E-02
DAV:   2    -0.102328348992E+04   -0.26147E-04   -0.37718E-04   792   0.480E-02    0.438E-02
DAV:   3    -0.102328349075E+04   -0.82944E-06   -0.49913E-05   736   0.176E-02    0.393E-02
DAV:   4    -0.102328349813E+04   -0.73849E-05   -0.16924E-05   704   0.101E-02
   1 F= -.10232835E+04 E0= -.10232835E+04  d E =-.581425E-52  mag=    -0.0000

  free  energy   TOTEN  =     -1023.28349813 eV
  energy  without entropy=    -1023.28349813  energy(sigma->0) =    -1023.28349813
```

At this charge every ion could keep its nominal one. It started from the perfect crystal's positions. In 56 steps F fell by 2.57 eV, E0 ended at −1023.2835 eV, and the largest force ended at 0.288 eV/Å. The cell's moment is 0.00 μB, against 0.00 without the defect. The relaxation and the second sampling of k took 153 min of wall time on 16 CPU cores.

Its atoms are H 1, C 2 to 13, N 14 to 25, O 26 to 61, Mn 62 to 73 and Y 74 to 85. These are the relaxed atoms nearest to the defect, and any others that moved far, with the moments that VASP found in their spheres.

| Atom | From the defect (Å) | Offset x, y, z (Å) | Moved (Å) | Moment (μB) |
|---|---|---|---|---|
| H1 (the defect's) | 0.00 | 0.00 0.00 0.00 |  | 0.00 |
| O30 | 0.99 | 0.52 0.11 −0.83 | 0.29 | −0.03 |
| O50 | 1.77 | −1.06 0.57 1.30 | 0.08 | 0.00 |
| Mn63 | 2.29 | 0.76 −2.04 −0.73 | 0.53 | −4.48 |
| Y74 | 2.44 | 0.58 2.37 0.05 | 0.27 | 0.01 |
| C11 | 2.66 | −0.59 0.93 2.43 | 0.08 | 0.01 |
| Y85 | 2.77 | −1.22 0.23 −2.47 | 0.14 | 0.00 |
| O47 | 2.79 | −1.22 2.17 −1.26 | 0.08 | 0.03 |
| O61 | 2.84 | −1.21 −2.00 −1.60 | 0.23 | −0.01 |
| O28 | 3.08 | 0.39 1.76 2.49 | 0.15 | 0.00 |
| O26 | 3.10 | 2.74 0.49 1.37 | 0.25 | 0.00 |
| O54 | 3.22 | −3.01 0.23 −1.11 | 0.11 | −0.02 |
| N14 | 3.26 | 0.58 −3.03 1.05 | 0.05 | 0.01 |
| Mn71 | 3.29 | −2.86 −1.59 −0.37 | 0.04 | −4.46 |
| Mn64 | 4.31 | −0.14 −3.14 −2.95 | 0.31 | 4.49 |
| O49 | 4.59 | 0.64 4.38 −1.19 | 0.34 | −0.03 |

VASP's levels round the last filled one were these, in eV.

```
 spin component 1
 k-point     1 :       0.2300    0.2280   -0.4580
  band No.  band energies     occupation
    301       2.9715      1.00000
    302       3.0000      1.00000
    303       3.0854      1.00000
    304       3.4296      1.00000
    305       3.4558      1.00000
    306       3.4939      1.00000
    307       7.0186      0.00000
    308       7.1569      0.00000
    309       7.2388      0.00000
    310       7.3097      0.00000
    311       7.3246      0.00000
    312       7.3867      0.00000
 spin component 2
 k-point     1 :       0.2300    0.2280   -0.4580
  band No.  band energies     occupation
    301       3.4444      1.00000
    302       3.5054      1.00000
    303       3.5908      1.00000
    304       3.6551      1.00000
    305       3.7047      1.00000
    306       3.7762      1.00000
    307       6.9128      0.00000
    308       7.1437      0.00000
    309       7.2032      0.00000
    310       7.2989      0.00000
    311       7.3276      0.00000
    312       7.3580      0.00000
```

The mean potential at the atoms differs from the perfect cell's so that +0.003 eV is added to each, and the perfect cell's highest filled level, 3.719 eV, is taken away. The shares are from VASP's projections on the atoms.

| Spin | Band | Level (eV) | Filling | Atoms spanned | Largest shares |
|---|---|---|---|---|---|
| up | 306 | −0.22 | 1.00 | 4.2 | Mn66 47%, O53 10%, Mn62 7% |
| up | 307 | 3.30 | 0.00 | 25.5 | Mn64 10%, Mn63 8%, Mn72 7% |
| down | 306 | 0.06 | 1.00 | 4.4 | Mn67 45%, O37 11%, O42 8% |
| down | 307 | 3.20 | 0.00 | 4.8 | Mn64 41%, Mn72 19%, Mn68 6% |

VASP's potentials at the atoms were these, in eV.

```
       1 -38.4312       2 -54.3632       3 -56.6156       4 -55.1743       5 -56.7319
       6 -54.4834       7 -56.8252       8 -55.0097       9 -56.5456      10 -54.4557
      11 -56.8310      12 -54.9369      13 -56.6608      14 -67.3059      15 -67.2770
      16 -67.8091      17 -68.0437      18 -67.4160      19 -67.3552      20 -67.7414
      21 -67.8253      22 -67.3875      23 -67.3273      24 -67.9341      25 -67.7801
      26 -75.7865      27 -76.4198      28 -76.0794      29 -74.2938      30 -75.6945
      31 -74.1150      32 -76.0083      33 -76.1151      34 -76.4091      35 -74.1941
      36 -74.5098      37 -74.2598      38 -76.0548      39 -76.4917      40 -75.9084
      41 -74.2754      42 -74.3404      43 -74.0609      44 -75.8827      45 -75.8602
      46 -76.2591      47 -73.9694      48 -74.3955      49 -74.2314      50 -76.1017
      51 -76.4864      52 -76.1099      53 -74.3177      54 -74.4280      55 -74.1214
      56 -75.9628      57 -75.9779      58 -76.3401      59 -74.0871      60 -74.4538
      61 -74.2285      62 -74.9327      63 -74.9122      64 -75.5727      65 -75.0891
      66 -74.9067      67 -74.9179      68 -75.2641      69 -74.9268      70 -74.9272
      71 -74.9773      72 -75.4116      73 -74.9769      74 -39.8686      75 -39.8123
      76 -39.6103      77 -40.2272      78 -39.9037      79 -39.6301      80 -39.5101
      81 -40.1314      82 -39.9943      83 -39.7425      84 -39.6229      85 -40.2253
```

The point-charge model gives +0.130 eV for the images. Beyond 4.26 Å the 60 far atoms' potentials differ from the model's by +0.032 V, with a scatter of 0.106 V. So E_corr = 0.130 − (+1)(0.032) = +0.097 eV.

E_defect − E_perfect = −1023.2835 − (−1015.7080) = −7.575 eV.

With the second sampling of k the same atoms gave this.

```
   1 F= -.10233189E+04 E0= -.10233189E+04  d E =-.805676E-16  mag=     0.0000
```

There the difference is −1023.3189 − (−1015.7473) = −7.572 eV. The error bar is √(0.004² + 0.106² + 0.016²), which is rounded to 0.11 eV.

Against the pure elements, with E_F = 0, E_f = −7.575 + (0.097) − (−3.410) + (+1)(3.779) = −0.29 ± 0.11 eV. It becomes −0.29 − (−0.51) = 0.22 eV when fixed by the rival phases.

##### Charge +1, another start

VASP printed this energy after each step of the relaxation, in eV, and then these last iterations.

```
   1 F= -.10065607E+04 E0= -.10065565E+04  d E =-.841666E-02  mag=    -1.5650
   1 F= -.10178055E+04 E0= -.10178055E+04  d E =-.101781E+04  mag=     0.0001
   2 F= -.10189963E+04 E0= -.10189963E+04  d E =-.101900E+04  mag=    -0.0004
   3 F= -.10190742E+04 E0= -.10190690E+04  d E =-.101907E+04  mag=     0.6715
   4 F= -.10197548E+04 E0= -.10197508E+04  d E =-.101975E+04  mag=     1.5902
   5 F= -.10205762E+04 E0= -.10205738E+04  d E =-.102058E+04  mag=     1.7778
   6 F= -.10210010E+04 E0= -.10210009E+04  d E =-.102100E+04  mag=     2.0003
   7 F= -.10199091E+04 E0= -.10199091E+04  d E =-.101991E+04  mag=     1.9798
   8 F= -.10214633E+04 E0= -.10214633E+04  d E =-.102146E+04  mag=     1.9999
   9 F= -.10205394E+04 E0= -.10205394E+04  d E =-.102054E+04  mag=     2.0003
  10 F= -.10217655E+04 E0= -.10217655E+04  d E =-.102177E+04  mag=     1.9998
  11 F= -.10203821E+04 E0= -.10203821E+04  d E =-.102038E+04  mag=     2.0009
  12 F= -.10219683E+04 E0= -.10219683E+04  d E =-.102197E+04  mag=     1.9998
  13 F= -.10209018E+04 E0= -.10209018E+04  d E =-.102090E+04  mag=     1.9997
  14 F= -.10220366E+04 E0= -.10220366E+04  d E =-.102204E+04  mag=     1.9999
  15 F= -.10214554E+04 E0= -.10214554E+04  d E =-.102146E+04  mag=     2.0000
  16 F= -.10221322E+04 E0= -.10221322E+04  d E =-.102213E+04  mag=     2.0003
  17 F= -.10217225E+04 E0= -.10217225E+04  d E =-.102172E+04  mag=     1.9999
  18 F= -.10221555E+04 E0= -.10221555E+04  d E =-.102216E+04  mag=     1.9998
  19 F= -.10219349E+04 E0= -.10219349E+04  d E =-.102193E+04  mag=     2.0000
  20 F= -.10221697E+04 E0= -.10221697E+04  d E =-.102217E+04  mag=     1.9997
  21 F= -.10218693E+04 E0= -.10218693E+04  d E =-.102187E+04  mag=     2.0002
  22 F= -.10222084E+04 E0= -.10222084E+04  d E =-.102221E+04  mag=     1.9995
  23 F= -.10219607E+04 E0= -.10219607E+04  d E =-.102196E+04  mag=     1.9996
  24 F= -.10222169E+04 E0= -.10222169E+04  d E =-.102222E+04  mag=     1.9993
  25 F= -.10220008E+04 E0= -.10220008E+04  d E =-.102200E+04  mag=     2.0000
  26 F= -.10222282E+04 E0= -.10222282E+04  d E =-.102223E+04  mag=     2.0005
  27 F= -.10220959E+04 E0= -.10220959E+04  d E =-.102210E+04  mag=     2.0000
  28 F= -.10222233E+04 E0= -.10222233E+04  d E =-.102222E+04  mag=     2.0002
  29 F= -.10221496E+04 E0= -.10221496E+04  d E =-.102215E+04  mag=     2.0000
  30 F= -.10222398E+04 E0= -.10222398E+04  d E =-.102224E+04  mag=     1.9999
  31 F= -.10220892E+04 E0= -.10220892E+04  d E =-.102209E+04  mag=     1.9996
  32 F= -.10222489E+04 E0= -.10222489E+04  d E =-.102225E+04  mag=     1.9998
  33 F= -.10221626E+04 E0= -.10221626E+04  d E =-.102216E+04  mag=     2.0004
  34 F= -.10222432E+04 E0= -.10222432E+04  d E =-.102224E+04  mag=     2.0001
  35 F= -.10222012E+04 E0= -.10222012E+04  d E =-.102220E+04  mag=     1.9999
  36 F= -.10222494E+04 E0= -.10222494E+04  d E =-.102225E+04  mag=     2.0003
  37 F= -.10221783E+04 E0= -.10221783E+04  d E =-.102218E+04  mag=     2.0001
  38 F= -.10222541E+04 E0= -.10222541E+04  d E =-.102225E+04  mag=     2.0002
  39 F= -.10222059E+04 E0= -.10222059E+04  d E =-.102221E+04  mag=     2.0000
   1 F= -.10222542E+04 E0= -.10222542E+04  d E =-.123635E-37  mag=     2.0000

       N       E                     dE             d eps       ncg     rms          rms(c)
...
DAV:   8    -0.102225664416E+04    0.16138E-01   -0.28372E-02  1560   0.709E-01    0.610E-01
DAV:   9    -0.102225549893E+04    0.11452E-02   -0.71625E-02  1640   0.746E-01    0.386E-01
DAV:  10    -0.102225478846E+04    0.71047E-03   -0.17608E-02  1560   0.336E-01    0.283E-01
DAV:  11    -0.102225455800E+04    0.23046E-03   -0.40048E-03  1512   0.127E-01    0.196E-01
DAV:  12    -0.102225430549E+04    0.25251E-03   -0.48553E-04   896   0.796E-02    0.120E-01
DAV:  13    -0.102225420726E+04    0.98227E-04   -0.16699E-03  1136   0.993E-02
   1 F= -.10222542E+04 E0= -.10222542E+04  d E =-.123635E-37  mag=     2.0000

  free  energy   TOTEN  =     -1022.25420726 eV
  energy  without entropy=    -1022.25420726  energy(sigma->0) =    -1022.25420726
```

At this charge every ion could keep its nominal one. It started from PET-MAD's structure, slightly shaken. In 41 steps F fell by 15.69 eV, E0 ended at −1022.2542 eV, and the largest force ended at 0.406 eV/Å. The cell's moment is 2.00 μB, against 0.00 without the defect. The relaxation and the second sampling of k took 121 min of wall time on 16 CPU cores.

Its atoms are H 1, C 2 to 13, N 14 to 25, O 26 to 61, Mn 62 to 73 and Y 74 to 85. These are the relaxed atoms nearest to the defect, and any others that moved far, with the moments that VASP found in their spheres.

| Atom | From the defect (Å) | Offset x, y, z (Å) | Moved (Å) | Moment (μB) |
|---|---|---|---|---|
| H1 (the defect's) | 0.00 | 0.00 0.00 0.00 |  | 0.11 |
| Mn71 | 1.70 | −1.50 −0.31 −0.75 | 0.29 | −4.10 |
| Mn63 | 1.86 | 1.58 −0.43 −0.88 | 0.35 | −4.32 |
| O50 | 2.25 | 0.04 2.09 0.83 | 0.31 | 0.01 |
| O61 | 2.38 | −0.07 −1.31 −1.98 | 0.51 | −0.02 |
| N22 | 2.61 | −1.76 −1.85 0.52 | 0.04 | 0.04 |
| N14 | 2.65 | 1.79 −1.89 0.51 | 0.04 | 0.04 |
| O54 | 2.66 | −1.57 1.43 −1.61 | 0.16 | 0.00 |
| O30 | 2.71 | 1.68 1.35 −1.64 | 0.19 | −0.01 |
| C2 | 2.78 | 1.76 −1.38 1.64 | 0.05 | 0.03 |
| C10 | 2.82 | −1.79 −1.40 1.68 | 0.03 | 0.03 |
| C11 | 3.09 | 0.53 2.31 1.98 | 0.19 | 0.01 |
| N15 | 3.37 | 1.73 −0.89 2.75 | 0.09 | −0.01 |
| Y78 | 3.44 | 0.06 −3.41 −0.48 | 0.04 | 0.02 |
| O49 | 3.79 | −3.31 −0.73 −1.68 | 0.33 | 0.02 |
| Mn67 | 5.38 | −5.21 −0.60 −1.19 | 0.30 | −3.79 |
| Mn68 | 5.86 | −0.94 4.74 −3.31 | 0.34 | 4.49 |

VASP's levels round the last filled one were these, in eV.

```
 spin component 1
 k-point     1 :       0.2300    0.2280   -0.4580
  band No.  band energies     occupation
    302       2.9256      1.00000
    303       2.9566      1.00000
    304       3.0454      1.00000
    305       3.3307      1.00000
    306       3.3903      1.00000
    307       3.4303      1.00000
    308       6.3841      0.00000
    309       6.7271      0.00000
    310       6.8494      0.00000
    311       6.8659      0.00000
    312       6.9419      0.00000
    313       6.9804      0.00000
 spin component 2
 k-point     1 :       0.2300    0.2280   -0.4580
  band No.  band energies     occupation
    300       2.7692      1.00000
    301       2.9069      1.00000
    302       3.4873      1.00000
    303       3.5077      1.00000
    304       3.5683      1.00000
    305       3.6773      1.00000
    306       4.5367      0.00000
    307       5.5591      0.00000
    308       6.8260      0.00000
    309       7.0460      0.00000
    310       7.1447      0.00000
    311       7.1523      0.00000
```

The mean potential at the atoms differs from the perfect cell's so that +0.065 eV is added to each, and the perfect cell's highest filled level, 3.719 eV, is taken away. The shares are from VASP's projections on the atoms.

| Spin | Band | Level (eV) | Filling | Atoms spanned | Largest shares |
|---|---|---|---|---|---|
| up | 307 | −0.22 | 1.00 | 3.1 | Mn70 55%, O29 11%, O55 7% |
| up | 308 | 2.73 | 0.00 | 1.5 | Mn67 82%, Mn68 3% |
| up | 309 | 3.07 | 0.00 | 2.1 | Mn67 68%, Mn71 7%, Mn63 5% |
| up | 310 | 3.20 | 0.00 | 3.1 | Mn67 55%, Mn71 12%, Mn63 10% |
| down | 305 | 0.02 | 1.00 | 6 | Mn73 36%, Mn69 15%, Mn65 7% |
| down | 306 | 0.88 | 0.00 | 2.9 | Mn67 56%, O37 10%, O42 9% |
| down | 307 | 1.91 | 0.00 | 5.3 | Mn71 37%, Mn63 17%, H1 11% |
| down | 308 | 3.17 | 0.00 | 3.6 | Mn68 48%, Mn64 21%, C8 4% |

But the nominal charges don't describe this state. The lowest empty orbital is led by Mn67, where an electron's potential energy has changed by −1.9 eV, so that ion has been oxidised.

VASP's potentials at the atoms were these, in eV.

```
       1 -33.9148       2 -54.4644       3 -56.7314       4 -54.9945       5 -56.6116
       6 -54.5551       7 -56.6589       8 -55.2789       9 -56.5831      10 -54.4836
      11 -56.8412      12 -54.9017      13 -56.6522      14 -67.3627      15 -67.3667
      16 -68.0308      17 -67.8372      18 -67.5288      19 -67.4681      20 -67.7208
      21 -68.1569      22 -67.4184      23 -67.3782      24 -67.7827      25 -67.7122
      26 -75.8945      27 -76.4546      28 -76.0983      29 -74.3123      30 -74.4456
      31 -74.1709      32 -75.8808      33 -75.9539      34 -76.3666      35 -73.9959
      36 -74.4684      37 -74.7943      38 -75.8439      39 -76.4229      40 -76.0419
      41 -74.3417      42 -74.7432      43 -74.1690      44 -75.8503      45 -75.9014
      46 -76.3823      47 -74.2958      48 -74.5111      49 -74.7312      50 -76.1177
      51 -76.4915      52 -75.9292      53 -74.3534      54 -74.4401      55 -74.0067
      56 -76.0119      57 -75.9187      58 -76.3549      59 -74.1560      60 -74.4111
      61 -74.2791      62 -75.0040      63 -75.5533      64 -75.3306      65 -75.0527
      66 -75.0178      67 -76.8575      68 -75.7922      69 -75.0534      70 -74.9338
      71 -75.9287      72 -75.4679      73 -74.9310      74 -40.0817      75 -39.6195
      76 -39.5870      77 -40.0420      78 -39.9426      79 -39.8670      80 -39.6220
      81 -40.0952      82 -39.9834      83 -39.5941      84 -39.6441      85 -40.3241
```

Mn67, 5.4 Å away, lies 1.9 V from the far atoms' median, and its moment has gone from −4.47 to −3.79 μB, so it holds a carrier. So the alignment leaves out N18, O42 and Mn67.

The point-charge model gives +0.130 eV for the images. Beyond 4.26 Å the 50 remaining far atoms' potentials differ from the model's by +0.055 V, with a scatter of 0.139 V. So E_corr = 0.130 − (+1)(0.055) = +0.074 eV.

E_defect − E_perfect = −1022.2542 − (−1015.7080) = −6.546 eV.

With the second sampling of k the same atoms gave this.

```
   1 F= -.10222830E+04 E0= -.10222830E+04  d E =-.599744E-50  mag=     2.0000
```

There the difference is −1022.2830 − (−1015.7473) = −6.536 eV. The error bar is √(0.011² + 0.139² + 0.006²), which is rounded to 0.14 eV.

Against the pure elements, with E_F = 0, E_f = −6.546 + (0.074) − (−3.410) + (+1)(3.779) = 0.72 ± 0.14 eV. It becomes 0.72 − (−0.51) = 1.23 eV when fixed by the rival phases. The first start shown for this charge has a formation energy lower by 1.006 eV, and that one counts.

##### Charge 0

VASP printed this energy after each step of the relaxation, in eV, and then these last iterations.

```
   1 F= -.10027672E+04 E0= -.10027672E+04  d E =-.270853E-19  mag=    -1.0004
   1 F= -.10138994E+04 E0= -.10138994E+04  d E =-.101390E+04  mag=    -1.0001
   2 F= -.10143016E+04 E0= -.10143016E+04  d E =-.101430E+04  mag=    -1.0005
   3 F= -.10140820E+04 E0= -.10140764E+04  d E =-.101408E+04  mag=     0.1257
   4 F= -.10149479E+04 E0= -.10149474E+04  d E =-.101495E+04  mag=    -0.9049
   5 F= -.10153179E+04 E0= -.10153129E+04  d E =-.101532E+04  mag=     0.3363
   6 F= -.10133532E+04 E0= -.10133532E+04  d E =-.101335E+04  mag=    -1.5331
   7 F= -.10159223E+04 E0= -.10159223E+04  d E =-.101592E+04  mag=     0.9296
   8 F= -.10166584E+04 E0= -.10166584E+04  d E =-.101666E+04  mag=     0.9661
   9 F= -.10148081E+04 E0= -.10148081E+04  d E =-.101481E+04  mag=    -1.0103
  10 F= -.10170798E+04 E0= -.10170798E+04  d E =-.101708E+04  mag=     0.9977
  11 F= -.10173315E+04 E0= -.10173315E+04  d E =-.101733E+04  mag=     0.9993
  12 F= -.10164790E+04 E0= -.10164790E+04  d E =-.101648E+04  mag=     1.0024
  13 F= -.10174234E+04 E0= -.10174234E+04  d E =-.101742E+04  mag=     0.9988
  14 F= -.10165840E+04 E0= -.10165840E+04  d E =-.101658E+04  mag=     0.9983
  15 F= -.10177047E+04 E0= -.10177047E+04  d E =-.101770E+04  mag=     0.9987
  16 F= -.10173340E+04 E0= -.10173340E+04  d E =-.101733E+04  mag=     1.0012
  17 F= -.10178760E+04 E0= -.10178760E+04  d E =-.101788E+04  mag=     1.0009
  18 F= -.10179951E+04 E0= -.10179951E+04  d E =-.101800E+04  mag=     1.0004
  19 F= -.10169971E+04 E0= -.10169971E+04  d E =-.101700E+04  mag=     0.9997
  20 F= -.10176615E+04 E0= -.10176615E+04  d E =-.101766E+04  mag=     1.0003
  21 F= -.10180729E+04 E0= -.10180729E+04  d E =-.101807E+04  mag=     1.0003
  22 F= -.10179206E+04 E0= -.10179206E+04  d E =-.101792E+04  mag=     0.9997
  23 F= -.10181298E+04 E0= -.10181298E+04  d E =-.101813E+04  mag=     1.0002
  24 F= -.10181703E+04 E0= -.10181703E+04  d E =-.101817E+04  mag=     1.0001
  25 F= -.10178452E+04 E0= -.10178452E+04  d E =-.101785E+04  mag=     1.0006
  26 F= -.10181326E+04 E0= -.10181326E+04  d E =-.101813E+04  mag=     0.9999
  27 F= -.10181916E+04 E0= -.10181916E+04  d E =-.101819E+04  mag=     0.9999
  28 F= -.10181495E+04 E0= -.10181495E+04  d E =-.101815E+04  mag=     1.0001
  29 F= -.10182019E+04 E0= -.10182019E+04  d E =-.101820E+04  mag=     1.0000
  30 F= -.10181791E+04 E0= -.10181791E+04  d E =-.101818E+04  mag=     0.9999
  31 F= -.10182089E+04 E0= -.10182089E+04  d E =-.101821E+04  mag=     0.9999
  32 F= -.10181340E+04 E0= -.10181340E+04  d E =-.101813E+04  mag=     1.0001
  33 F= -.10182075E+04 E0= -.10182075E+04  d E =-.101821E+04  mag=     1.0001
  34 F= -.10181712E+04 E0= -.10181712E+04  d E =-.101817E+04  mag=     1.0000
  35 F= -.10182077E+04 E0= -.10182077E+04  d E =-.101821E+04  mag=     1.0001
  36 F= -.10181822E+04 E0= -.10181822E+04  d E =-.101818E+04  mag=     1.0000
  37 F= -.10182132E+04 E0= -.10182132E+04  d E =-.101821E+04  mag=     1.0001
  38 F= -.10181675E+04 E0= -.10181675E+04  d E =-.101817E+04  mag=     0.9998
   1 F= -.10182142E+04 E0= -.10182142E+04  d E =-.289642E-33  mag=     1.0000

       N       E                     dE             d eps       ncg     rms          rms(c)
...
DAV:   6    -0.101821893372E+04    0.49411E-01   -0.31352E-01  1440   0.158E+00    0.130E+00
DAV:   7    -0.101823038519E+04   -0.11451E-01   -0.93958E-02  1736   0.835E-01    0.898E-01
DAV:   8    -0.101821577088E+04    0.14614E-01   -0.29134E-02  1600   0.662E-01    0.476E-01
DAV:   9    -0.101821463774E+04    0.11331E-02   -0.52418E-02  1664   0.600E-01    0.319E-01
DAV:  10    -0.101821429395E+04    0.34379E-03   -0.11452E-02  1560   0.259E-01    0.266E-01
DAV:  11    -0.101821421035E+04    0.83599E-04   -0.12945E-03  1168   0.780E-02
   1 F= -.10182142E+04 E0= -.10182142E+04  d E =-.289642E-33  mag=     1.0000

  free  energy   TOTEN  =     -1018.21421035 eV
  energy  without entropy=    -1018.21421035  energy(sigma->0) =    -1018.21421035
```

It has 1 electron more than the nominal charges would give. It started from PET-MAD's structure, with the bonds round one or two ions bent to hold the extra charge, slightly shaken. In 40 steps F fell by 15.45 eV, E0 ended at −1018.2142 eV, and the largest force ended at 0.399 eV/Å. The cell's moment is 1.00 μB, against 0.00 without the defect. The relaxation and the second sampling of k took 175 min of wall time on 16 CPU cores.

Its atoms are H 1, C 2 to 13, N 14 to 25, O 26 to 61, Mn 62 to 73 and Y 74 to 85. These are the relaxed atoms nearest to the defect, and any others that moved far, with the moments that VASP found in their spheres.

| Atom | From the defect (Å) | Offset x, y, z (Å) | Moved (Å) | Moment (μB) |
|---|---|---|---|---|
| H1 (the defect's) | 0.00 | 0.00 0.00 0.00 |  | 0.10 |
| Mn71 | 1.70 | −1.47 −0.32 −0.78 | 0.23 | −4.07 |
| Mn63 | 1.89 | 1.63 −0.41 −0.88 | 0.32 | −4.34 |
| O50 | 2.26 | 0.11 2.09 0.85 | 0.25 | 0.01 |
| O61 | 2.38 | 0.00 −1.35 −1.96 | 0.59 | −0.02 |
| N22 | 2.61 | −1.78 −1.83 0.53 | 0.04 | 0.04 |
| O54 | 2.63 | −1.54 1.42 −1.60 | 0.17 | −0.01 |
| N14 | 2.68 | 1.85 −1.87 0.53 | 0.07 | 0.04 |
| O30 | 2.73 | 1.69 1.39 −1.63 | 0.21 | −0.01 |
| C2 | 2.80 | 1.81 −1.36 1.65 | 0.05 | 0.02 |
| C10 | 2.80 | −1.78 −1.37 1.68 | 0.04 | 0.02 |
| C11 | 3.13 | 0.59 2.34 2.00 | 0.15 | 0.01 |
| N15 | 3.39 | 1.77 −0.86 2.76 | 0.07 | −0.01 |
| Y78 | 3.41 | 0.08 −3.37 −0.51 | 0.09 | 0.01 |
| Mn72 | 4.17 | −2.02 −1.92 −3.11 | 0.33 | 4.54 |

VASP's levels round the last filled one were these, in eV.

```
 spin component 1
 k-point     1 :       0.2300    0.2280   -0.4580
  band No.  band energies     occupation
    302       2.9081      1.00000
    303       3.0823      1.00000
    304       3.2647      1.00000
    305       3.3541      1.00000
    306       3.3781      1.00000
    307       3.4038      1.00000
    308       6.9514      0.00000
    309       7.0554      0.00000
    310       7.1756      0.00000
    311       7.1923      0.00000
    312       7.2805      0.00000
    313       7.3374      0.00000
 spin component 2
 k-point     1 :       0.2300    0.2280   -0.4580
  band No.  band energies     occupation
    301       3.0147      1.00000
    302       3.4611      1.00000
    303       3.5031      1.00000
    304       3.5419      1.00000
    305       3.6341      1.00000
    306       3.7624      1.00000
    307       5.6657      0.00000
    308       6.9316      0.00000
    309       7.1197      0.00000
    310       7.1898      0.00000
    311       7.2931      0.00000
    312       7.3507      0.00000
```

The mean potential at the atoms differs from the perfect cell's so that +0.020 eV is added to each, and the perfect cell's highest filled level, 3.719 eV, is taken away. The shares are from VASP's projections on the atoms.

| Spin | Band | Level (eV) | Filling | Atoms spanned | Largest shares |
|---|---|---|---|---|---|
| up | 307 | −0.30 | 1.00 | 6.2 | Mn62 34%, Mn70 17%, N19 6% |
| up | 308 | 3.25 | 0.00 | 18.9 | Mn63 13%, Mn68 9%, Mn71 9% |
| down | 306 | 0.06 | 1.00 | 7.7 | Mn67 24%, Mn63 21%, Mn71 11% |
| down | 307 | 1.97 | 0.00 | 5.1 | Mn71 39%, Mn63 16%, H1 11% |

But the nominal charges don't describe this state. The lowest empty orbital is led by Mn71, where an electron's potential energy has changed by −0.9 eV, so that ion has been oxidised.

E_defect − E_perfect = −1018.2142 − (−1015.7080) = −2.506 eV.

With the second sampling of k the same atoms gave this.

```
   1 F= -.10182468E+04 E0= -.10182468E+04  d E =-.381677E-21  mag=     1.0000
```

There the difference is −1018.2468 − (−1015.7473) = −2.500 eV. The error bar is √(0.007² + 0.006²), which is rounded to 0.01 eV.

Against the pure elements, with E_F = 0, E_f = −2.506 − (−3.410) = 0.90 ± 0.01 eV. It becomes 0.90 − (−0.51) = 1.42 eV when fixed by the rival phases.

##### Charge −1

VASP printed this energy after each step of the relaxation, in eV, and then these last iterations.

```
   1 F= -.99684946E+03 E0= -.99684946E+03  d E =-.862715E-56  mag=    -0.0003
   1 F= -.10096989E+04 E0= -.10096989E+04  d E =-.100970E+04  mag=    -0.0002
   2 F= -.10096837E+04 E0= -.10096837E+04  d E =-.100968E+04  mag=     0.0001
   3 F= -.10099451E+04 E0= -.10099451E+04  d E =-.100995E+04  mag=    -0.0002
   4 F= -.10106946E+04 E0= -.10106946E+04  d E =-.101069E+04  mag=    -0.0000
   5 F= -.10110872E+04 E0= -.10110872E+04  d E =-.101109E+04  mag=     0.0000
   6 F= -.10106428E+04 E0= -.10106428E+04  d E =-.101064E+04  mag=    -0.0000
   7 F= -.10116399E+04 E0= -.10116399E+04  d E =-.101164E+04  mag=     0.0000
   8 F= -.10122006E+04 E0= -.10122006E+04  d E =-.101220E+04  mag=     0.0000
   9 F= -.10097809E+04 E0= -.10097809E+04  d E =-.100978E+04  mag=    -0.0000
  10 F= -.10123076E+04 E0= -.10123076E+04  d E =-.101231E+04  mag=    -0.0001
  11 F= -.10114691E+04 E0= -.10114691E+04  d E =-.101147E+04  mag=     0.0000
  12 F= -.10124919E+04 E0= -.10124919E+04  d E =-.101249E+04  mag=    -0.0000
  13 F= -.10114401E+04 E0= -.10114401E+04  d E =-.101144E+04  mag=    -0.0000
  14 F= -.10126005E+04 E0= -.10126005E+04  d E =-.101260E+04  mag=     0.0000
  15 F= -.10123207E+04 E0= -.10123207E+04  d E =-.101232E+04  mag=    -0.0000
  16 F= -.10127469E+04 E0= -.10127469E+04  d E =-.101275E+04  mag=     0.0000
  17 F= -.10126726E+04 E0= -.10126726E+04  d E =-.101267E+04  mag=     0.0000
  18 F= -.10128362E+04 E0= -.10128362E+04  d E =-.101284E+04  mag=    -0.0000
  19 F= -.10128654E+04 E0= -.10128654E+04  d E =-.101287E+04  mag=    -0.0000
  20 F= -.10125026E+04 E0= -.10125026E+04  d E =-.101250E+04  mag=     0.0000
  21 F= -.10126930E+04 E0= -.10126930E+04  d E =-.101269E+04  mag=     0.0000
  22 F= -.10129388E+04 E0= -.10129388E+04  d E =-.101294E+04  mag=    -0.0000
  23 F= -.10126740E+04 E0= -.10126740E+04  d E =-.101267E+04  mag=    -0.0000
  24 F= -.10129839E+04 E0= -.10129839E+04  d E =-.101298E+04  mag=     0.0000
  25 F= -.10130006E+04 E0= -.10130006E+04  d E =-.101300E+04  mag=     0.0000
  26 F= -.10127420E+04 E0= -.10127420E+04  d E =-.101274E+04  mag=     0.0000
  27 F= -.10130082E+04 E0= -.10130082E+04  d E =-.101301E+04  mag=    -0.0000
  28 F= -.10128696E+04 E0= -.10128696E+04  d E =-.101287E+04  mag=     0.0000
  29 F= -.10130206E+04 E0= -.10130206E+04  d E =-.101302E+04  mag=     0.0000
  30 F= -.10129107E+04 E0= -.10129107E+04  d E =-.101291E+04  mag=     0.0000
  31 F= -.10130489E+04 E0= -.10130489E+04  d E =-.101305E+04  mag=    -0.0000
  32 F= -.10129302E+04 E0= -.10129302E+04  d E =-.101293E+04  mag=    -0.0000
  33 F= -.10130624E+04 E0= -.10130624E+04  d E =-.101306E+04  mag=    -0.0000
  34 F= -.10129925E+04 E0= -.10129925E+04  d E =-.101299E+04  mag=     0.0000
  35 F= -.10130628E+04 E0= -.10130628E+04  d E =-.101306E+04  mag=    -0.0000
  36 F= -.10130183E+04 E0= -.10130183E+04  d E =-.101302E+04  mag=     0.0000
  37 F= -.10130663E+04 E0= -.10130663E+04  d E =-.101307E+04  mag=     0.0000
  38 F= -.10130151E+04 E0= -.10130151E+04  d E =-.101302E+04  mag=    -0.0000
  39 F= -.10130695E+04 E0= -.10130695E+04  d E =-.101307E+04  mag=    -0.0000
  40 F= -.10130406E+04 E0= -.10130406E+04  d E =-.101304E+04  mag=     0.0000
  41 F= -.10130750E+04 E0= -.10130750E+04  d E =-.101308E+04  mag=     0.0000
  42 F= -.10130367E+04 E0= -.10130367E+04  d E =-.101304E+04  mag=     0.0000
  43 F= -.10130775E+04 E0= -.10130775E+04  d E =-.101308E+04  mag=     0.0000
  44 F= -.10130532E+04 E0= -.10130532E+04  d E =-.101305E+04  mag=     0.0000
  45 F= -.10130711E+04 E0= -.10130711E+04  d E =-.101307E+04  mag=     0.0000
  46 F= -.10130527E+04 E0= -.10130527E+04  d E =-.101305E+04  mag=     0.0000
  47 F= -.10130326E+04 E0= -.10130326E+04  d E =-.101303E+04  mag=     0.0000
  48 F= -.10130729E+04 E0= -.10130729E+04  d E =-.101307E+04  mag=     0.0000
   1 F= -.10130729E+04 E0= -.10130729E+04  d E =-.290914E-11  mag=     0.0000

       N       E                     dE             d eps       ncg     rms          rms(c)
DAV:   1    -0.101307289757E+04   -0.10131E+04   -0.15872E-04   752   0.925E-02    0.243E-02
DAV:   2    -0.101307291751E+04   -0.19934E-04   -0.21686E-04   736   0.349E-02    0.356E-02
DAV:   3    -0.101307291787E+04   -0.36282E-06   -0.50170E-05   736   0.152E-02    0.254E-02
DAV:   4    -0.101307292867E+04   -0.10802E-04   -0.33593E-05   704   0.111E-02
   1 F= -.10130729E+04 E0= -.10130729E+04  d E =-.290914E-11  mag=     0.0000

  free  energy   TOTEN  =     -1013.07292867 eV
  energy  without entropy=    -1013.07292867  energy(sigma->0) =    -1013.07292867
```

It has 2 electrons more than the nominal charges would give. It started from PET-MAD's structure, with the bonds round one or two ions bent to hold the extra charge, slightly shaken. In 50 steps F fell by 16.22 eV, E0 ended at −1013.0729 eV, and the largest force ended at 0.219 eV/Å. The cell's moment is 0.00 μB, against 0.00 without the defect. The relaxation and the second sampling of k took 121 min of wall time on 16 CPU cores.

Its atoms are H 1, C 2 to 13, N 14 to 25, O 26 to 61, Mn 62 to 73 and Y 74 to 85. These are the relaxed atoms nearest to the defect, and any others that moved far, with the moments that VASP found in their spheres.

| Atom | From the defect (Å) | Offset x, y, z (Å) | Moved (Å) | Moment (μB) |
|---|---|---|---|---|
| H1 (the defect's) | 0.00 | 0.00 0.00 0.00 |  | 0.01 |
| Mn63 | 1.85 | 1.74 0.60 −0.23 | 0.14 | −4.46 |
| Mn71 | 1.87 | −1.72 0.61 −0.40 | 0.25 | −4.47 |
| Y78 | 2.28 | −0.14 −2.26 0.31 | 0.13 | −0.02 |
| N14 | 2.46 | 1.92 −0.76 1.33 | 0.42 | 0.02 |
| O61 | 2.46 | −0.71 0.34 −2.33 | 1.15 | 0.02 |
| N22 | 2.60 | −2.20 −0.71 1.19 | 0.14 | 0.02 |
| O35 | 2.83 | 1.63 −2.02 −1.11 | 0.10 | 0.00 |
| Mn64 | 2.86 | 0.89 −0.80 −2.59 | 0.08 | 4.50 |
| C2 | 3.01 | 1.74 −0.28 2.45 | 0.27 | 0.01 |
| O30 | 3.05 | 1.54 2.44 −1.00 | 0.13 | −0.03 |
| O59 | 3.09 | −1.92 −2.15 −1.11 | 0.10 | 0.02 |
| C10 | 3.18 | −2.17 −0.21 2.31 | 0.09 | 0.01 |
| O50 | 3.28 | 0.01 2.92 1.48 | 0.15 | 0.00 |
| O58 | 4.81 | −2.63 1.32 −3.80 | 0.83 | 0.01 |
| C13 | 5.25 | −1.84 1.10 −4.79 | 0.40 | 0.00 |
| O57 | 5.98 | −2.12 0.12 −5.60 | 0.42 | −0.03 |
| O45 | 7.20 | 5.08 −0.29 −5.09 | 0.39 | −0.02 |
| O44 | 7.36 | 0.64 −4.92 −5.44 | 0.67 | −0.01 |

VASP's levels round the last filled one were these, in eV.

```
 spin component 1
 k-point     1 :       0.2300    0.2280   -0.4580
  band No.  band energies     occupation
    302       3.0614      1.00000
    303       3.1225      1.00000
    304       3.3444      1.00000
    305       3.3817      1.00000
    306       3.4196      1.00000
    307       3.5301      1.00000
    308       6.9730      0.00000
    309       7.0803      0.00000
    310       7.1869      0.00000
    311       7.2689      0.00000
    312       7.3304      0.00000
    313       7.3747      0.00000
 spin component 2
 k-point     1 :       0.2300    0.2280   -0.4580
  band No.  band energies     occupation
    302       3.2447      1.00000
    303       3.4521      1.00000
    304       3.4757      1.00000
    305       3.6057      1.00000
    306       3.8007      1.00000
    307       4.5122      1.00000
    308       7.1245      0.00000
    309       7.2202      0.00000
    310       7.2768      0.00000
    311       7.3055      0.00000
    312       7.3656      0.00000
    313       7.4047      0.00000
```

The mean potential at the atoms differs from the perfect cell's so that −0.018 eV is added to each, and the perfect cell's highest filled level, 3.719 eV, is taken away. The shares are from VASP's projections on the atoms.

| Spin | Band | Level (eV) | Filling | Atoms spanned | Largest shares |
|---|---|---|---|---|---|
| up | 307 | −0.21 | 1.00 | 9.2 | Mn70 28%, Mn72 11%, N15 6% |
| up | 308 | 3.24 | 0.00 | 7.1 | Mn63 35%, Mn64 7%, Y85 6% |
| down | 307 | 0.78 | 1.00 | 6.8 | Mn71 27%, Mn63 23%, H1 8% |
| down | 308 | 3.39 | 0.00 | 23.4 | Mn64 13%, Mn68 10%, Y81 5% |

VASP's potentials at the atoms were these, in eV.

```
       1 -33.0032       2 -54.3622       3 -57.0534       4 -54.9729       5 -56.6184
       6 -54.5495       7 -56.9238       8 -55.0210       9 -56.6601      10 -54.2997
      11 -56.8481      12 -55.0647      13 -56.5420      14 -67.2405      15 -67.3158
      16 -67.8526      17 -67.7669      18 -67.4011      19 -67.4616      20 -67.8674
      21 -67.8090      22 -67.1331      23 -67.2703      24 -67.7977      25 -67.8719
      26 -76.2264      27 -76.7451      28 -76.1241      29 -74.4830      30 -74.2895
      31 -74.2048      32 -75.8990      33 -75.9220      34 -76.2273      35 -74.0769
      36 -74.5383      37 -74.1311      38 -76.1009      39 -76.6364      40 -76.3246
      41 -74.4318      42 -74.1844      43 -74.2955      44 -75.8837      45 -76.0095
      46 -76.2300      47 -73.8928      48 -74.5508      49 -73.8469      50 -76.0171
      51 -76.5837      52 -76.2048      53 -74.4671      54 -74.1891      55 -74.1275
      56 -75.8421      57 -75.9286      58 -75.8880      59 -73.8976      60 -74.6564
      61 -73.7973      62 -75.0310      63 -75.1551      64 -75.3271      65 -75.0925
      66 -75.0555      67 -74.7898      68 -75.2282      69 -75.2992      70 -75.0080
      71 -74.6960      72 -74.9578      73 -75.1099      74 -39.8147      75 -39.8943
      76 -39.6430      77 -39.9229      78 -39.9009      79 -39.8059      80 -39.6903
      81 -39.7620      82 -39.8433      83 -39.9040      84 -39.8714      85 -40.0490
```

The point-charge model gives +0.130 eV for the images. Beyond 4.26 Å the 59 far atoms' potentials differ from the model's by −0.050 V, with a scatter of 0.096 V. So E_corr = 0.130 − (−1)(−0.050) = +0.080 eV.

E_defect − E_perfect = −1013.0729 − (−1015.7080) = 2.635 eV.

With the second sampling of k the same atoms gave this.

```
   1 F= -.10131060E+04 E0= -.10131060E+04  d E =-.123332E-11  mag=    -0.0000
```

There the difference is −1013.1060 − (−1015.7473) = 2.641 eV. The error bar is √(0.006² + 0.096² + 0.011²), which is rounded to 0.10 eV.

Against the pure elements, with E_F = 0, E_f = 2.635 + (0.080) − (−3.410) + (−1)(3.779) = 2.35 ± 0.10 eV. It becomes 2.35 − (−0.51) = 2.86 eV when fixed by the rival phases.

##### Its transition levels

Its lowest states cross where E_F = (0.90 − (−0.29))/1 = 1.19 eV, from +1 to 0 and E_F = (2.35 − (0.90))/1 = 1.44 eV, from 0 to −1.

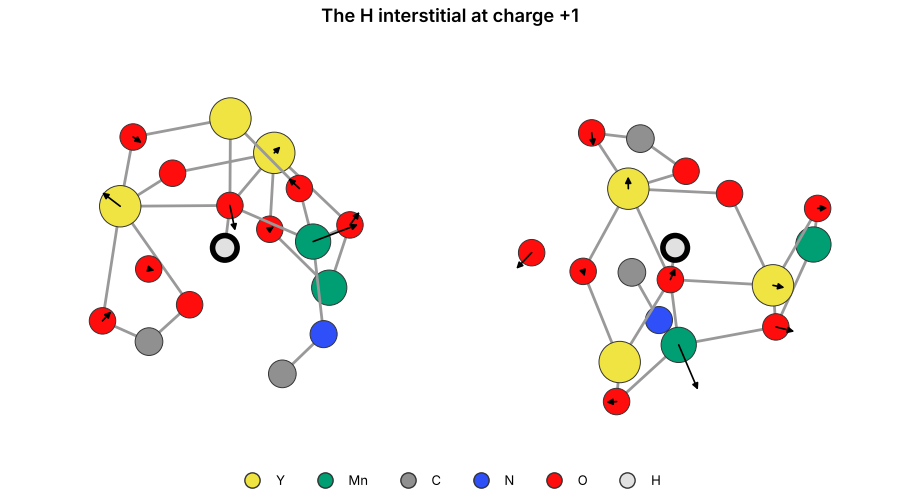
The relaxed atoms within 3.6 Å of the H interstitial at charge +1, in two views. The defect's own atom has a thick black ring. An arrow starts at an atom's new place and shows the move that brought it there, 2 times enlarged, where that is over 0.1 Å.

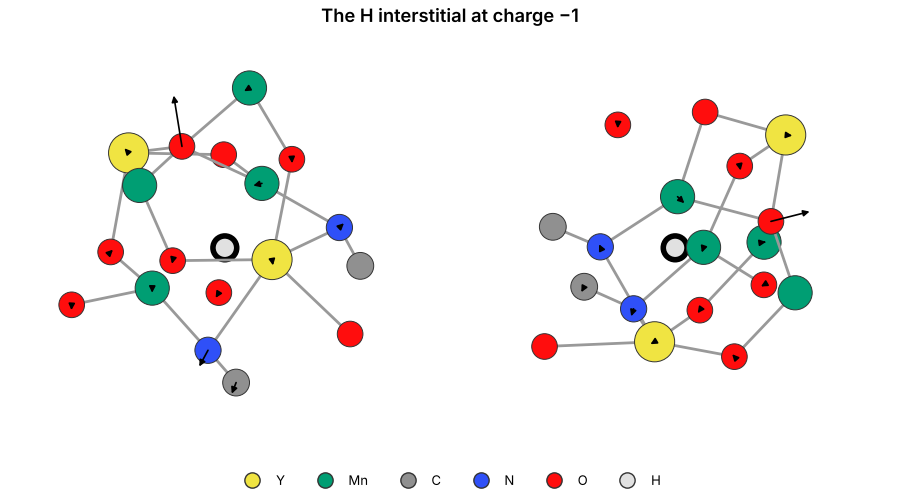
The relaxed atoms within 3.8 Å of the H interstitial at charge −1, in two views. The defect's own atom has a thick black ring. An arrow starts at an atom's new place and shows the move that brought it there, at true scale, where that is over 0.1 Å.

### All the dopants' energies

| Dopant | Charge | fixed by the rival phases (eV) | Error bar (eV) |
|---|---|---|---|
| In-on-Mn substitute | +1 | 0.09 | 0.06 |
| In-on-Mn substitute | 0 | 2.07 | 0.01 |
| In-on-Mn substitute | −1 | 3.07 | 0.14 |
| Cd-on-Y substitute | +1 | 0.37 | 0.18 |
| Cd-on-Y substitute | 0 | 0.83 | 0.01 |
| Cd-on-Y substitute | −1 | 1.25 | 0.04 |
| Cu-on-Mn substitute | +1 | 1.06 | 0.25 |
| Cu-on-Mn substitute | 0 | 1.25 | 0.01 |
| Cu-on-Mn substitute | −1 | 1.78 | 0.09 |
| F-on-O substitute | +1 | −0.10 | 0.06 |
| F-on-O substitute | 0 | 2.38 | 0.01 |
| F-on-O substitute | −1 | 4.52 | 0.11 |
| Zr-on-Y substitute | +1 | 0.36 | 0.05 |
| Zr-on-Y substitute | 0 | 2.88 | 0.02 |
| H interstitial | +1 | 0.22 | 0.11 |
| H interstitial | 0 | 1.42 | 0.01 |
| H interstitial | −1 | 2.86 | 0.10 |

These are for a Fermi level at the valence band's top. A value that stays negative at the crystal's own Fermi level means that the dopant would alloy with it, or form a compound that wasn't counted.

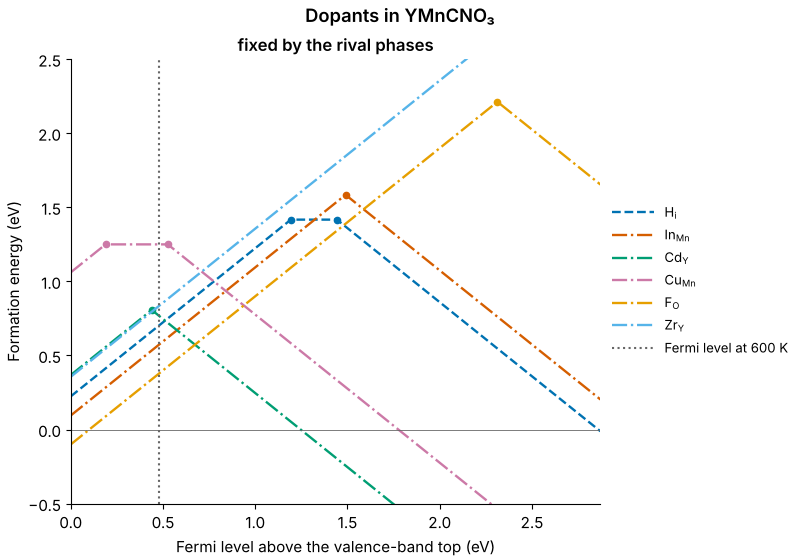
Each dopant's formation energy against the Fermi level, in the lowest of the charge states that gave an energy, at the chemical potentials that the neighbouring phases fix. A line's slope is the charge, and a dot is a transition level. Each dopant is as rich as its element and the binaries that were calculated allow, and its subscript is the site that it takes, or i between the sites. The dotted line is the Fermi level at which the undoped crystal is neutral at 600 K. Lines above 2.5 eV or below −0.5 eV are cut off.

| Dopant | Transition levels (eV above the valence band's top) |
|---|---|
| In-on-Mn substitute | (+1/−1) at 1.49 ± 0.07 |
| Cd-on-Y substitute | (+1/−1) at 0.44 ± 0.09; at +1 a hole is mainly on a host Mn |
| Cu-on-Mn substitute | (+1/0) at 0.19 ± 0.24; (0/−1) at 0.53 ± 0.09; at +1 a hole is mainly on a host Mn |
| F-on-O substitute | (+1/−1) at 2.31 ± 0.06 |
| Zr-on-Y substitute | (+1/0) at 2.53 ± 0.05 |
| H interstitial | (+1/0) at 1.19 ± 0.11; (0/−1) at 1.44 ± 0.10; at 0 a hole is mainly on a host Mn |

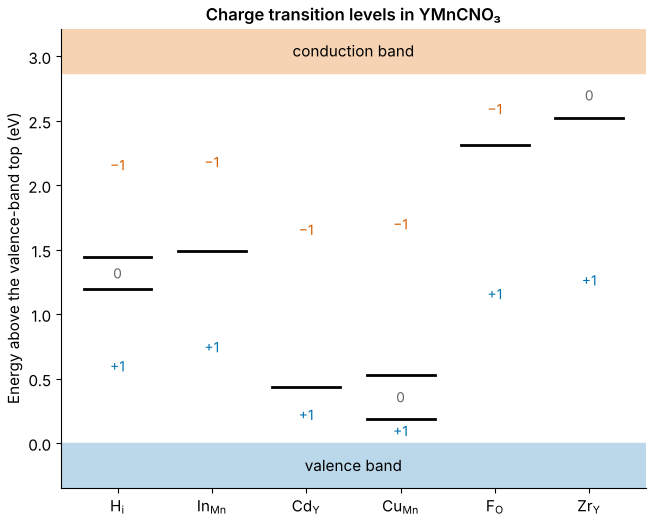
Each dopant's transition levels in the gap, as black bars, with the charge that it takes for a Fermi level between them. Only some charges were tried, so a level can be missing, most of all for a dear defect. One without a bar keeps one of those charges across the gap, and a range too narrow for a label has none.

### What doping would give

For each dopant the neutrality of the crystal was solved again, with 1.0×10¹⁸ of its atoms per cm³ put in whether or not they would dissolve. The native defects reach equilibrium with them at 600 K, and all are then frozen and cooled to 300 K. Where native defects are cheap they take up a dopant's charge, and the carriers stay near the undoped crystal's, which has 1.0×10¹⁵ holes and under 1 electrons per cm³ when fixed by the rival phases. Holes are taken to trap themselves, by 0.15 ± 0.05 eV, and those that have aren't counted as free. Electrons are taken to trap themselves, by 0.09 ± 0.05 eV, and those that have aren't counted as free.

| Dopant | Condition | Fermi level at 600 K (eV) | Commonest native defect (cm⁻³) | Fermi level at 300 K (eV) | Free holes (cm⁻³) | Free electrons (cm⁻³) | Self-trapped carriers (cm⁻³) | The sought free carrier, middle 68% of 150 draws from the error bars |
|---|---|---|---|---|---|---|---|---|
| In-on-Mn substitute | fixed by the rival phases | 0.48 | Mn vacancy, 5.8×10¹⁹ | 0.32 | 9.9×10¹⁴ | under 1 | 1.9×10¹⁹ | electrons, under 1 |
| Cd-on-Y substitute | fixed by the rival phases | 0.48 | Mn vacancy, 5.7×10¹⁹ | 0.32 | 9.3×10¹⁴ | under 1 | 1.7×10¹⁹ | holes, 5.1×10¹³ to 3.5×10¹⁵ |
| Cu-on-Mn substitute | fixed by the rival phases | 0.48 | Mn vacancy, 5.7×10¹⁹ | 0.32 | 9.9×10¹⁴ | under 1 | 1.8×10¹⁹ | holes, 5.8×10¹³ to 3.6×10¹⁵ |
| F-on-O substitute | fixed by the rival phases | 0.48 | Mn vacancy, 5.8×10¹⁹ | 0.32 | 9.9×10¹⁴ | under 1 | 1.9×10¹⁹ | electrons, under 1 |
| Zr-on-Y substitute | fixed by the rival phases | 0.48 | Mn vacancy, 5.8×10¹⁹ | 0.32 | 9.9×10¹⁴ | under 1 | 1.9×10¹⁹ | electrons, under 1 |
| H interstitial | fixed by the rival phases | 0.48 | Mn vacancy, 5.8×10¹⁹ | 0.32 | 9.9×10¹⁴ | under 1 | 1.9×10¹⁹ | electrons, under 1 |

### Limits

Each dopant was tried on one site, from one start for each charge, and all of hydrogen's charges started from its neutral structure, with +1 also started as a proton on the one anion nearest to that. One that would rather sit elsewhere, or pair with a native defect, could compensate itself, and that wasn't tested. The error bars leave out the cell's size and the functional.

